# Simulated properties of Rb9Ca5Sn4H27, polymorph F1

The nominal charges in Rb9Ca5Sn4H27 are Rb +1, Ca +2, Sn +2 and H -1. A structure search gave the polymorphs and their orderings their names. “The learned potential” is the interatomic potential of that search. Our DFT code, like VASP, is a plane-wave DFT code. These logs supplement a report on the compound, whose other calculations supply the inputs that aren't derived here.

F1-1, one ordering of polymorph F1, as relaxed in r²SCAN+rVV10 with no U, in fractional coordinates:
P1; a 5.950, b 9.184, c 17.620, α 78.0, β 89.4, γ 72.2
Rb 0.952 0.144 0.829
Rb 0.207 0.650 0.035
Rb 0.912 0.249 0.073
Rb 0.493 0.062 0.183
Rb 0.729 0.630 0.174
Rb 0.742 0.624 0.866
Rb 0.313 0.352 0.513
Rb 0.981 0.043 0.532
Rb 0.716 0.650 0.610
Ca 0.576 0.938 0.408
Ca 0.937 0.207 0.297
Ca 0.331 0.401 0.286
Ca 0.093 0.779 0.330
Ca 0.690 0.547 0.403
Sn 0.425 0.304 0.941
Sn 0.522 0.962 0.985
Sn 0.329 0.462 0.732
Sn 0.165 0.796 0.736
H 0.011 0.247 0.641
H 0.117 0.331 0.922
H 0.385 0.762 0.427
H 0.753 0.936 0.058
H 0.458 0.814 0.727
H 0.570 0.086 0.646
H 0.038 0.444 0.750
H 0.368 0.307 0.043
H 0.763 0.570 0.028
H 0.320 0.147 0.336
H 0.115 0.333 0.201
H 0.739 0.911 0.916
H 0.651 0.298 0.379
H 0.099 0.172 0.663
H 0.965 0.442 0.327
H 0.630 0.324 0.210
H 0.213 0.658 0.220
H 0.796 0.391 0.522
H 0.566 0.154 0.664
H 0.335 0.545 0.370
H 0.686 0.792 0.309
H 0.244 0.524 0.627
H 0.042 0.006 0.232
H 0.507 0.998 0.524
H 0.882 0.703 0.445
H 0.910 0.991 0.379
H 0.194 0.768 0.840
Rb has 6 to 10 H at 2.73–3.50 Å (uncounted ones from 3.35); Ca has 6 or 7 H at 2.17–2.50 Å; Sn has 2 H at 1.79–1.84 Å; H–H contacts of 0.75 Å.
By those neighbours, the Rb polyhedra share corners, edges and faces with one another and form sheets; the Ca polyhedra share corners, edges and faces with one another and form sheets; no two Sn share an anion. All the bonds between cations and anions together form a three-dimensional network.

A calculation below may use another cell or other axes, or relax the structure again.

## Thermal expansion and heat capacity of polymorph F1

The phonons here are calculated in the learned interatomic potential that was used for the structure search.

A harmonic crystal doesn't expand. A real one does because its frequencies change with strain, so that straining it can lower the phonons' free energy at the cost of some elastic energy. Two routes are taken. The first expands to first order about the static structure, which gives every direction. The second finds the least of the free energy over several volumes, which also gives the bulk modulus against temperature, but it keeps the static shape of the cell at each volume. Neither includes the change of frequency that the phonons' own amplitudes bring.

Polymorph F1's values are those of ordering F1-1 (P1, 45 atoms) alone. It stands for 100% of the weight at 300 K, which is its own and that of any other orderings that weren't calculated and are assigned to it. It is periodic, so disorder among the sites isn't included.

### Polymorph F1

The ordering (P1, 45 atoms) was taken from DFT and relaxed again in the learned potential, since phonons need a structure at rest in the forces that are used. Its volume went from 19.895 to 19.744 Å³ per atom, a change of −0.8%, and the furthest that an atom moved within the cell was 0.071 Å. The conventional cell is then a = 5.940, b = 9.177 and c = 17.559 Å, with α = 77.9°, β = 89.2° and γ = 72.0°.

The force constants come from moving each of the 45 atoms of the primitive cell by ±0.02 Å along three axes, in a supercell of 360 atoms whose shortest repeat is 21.0 Å. On a mesh of 12×8×4 wave vectors, which avoids Γ, the frequencies reach 127.99 THz and average 16.25 THz. The lowest is 0.15 THz, so none is imaginary.

The mesh's modes are spread as follows, per atom of the crystal. Each mode is divided among the elements by their shares of its kinetic energy.

| Frequency (THz) | All | H | Ca | Rb | Sn |
| --- | --- | --- | --- | --- | --- |
| 0.00 to 4.27 | 0.9674 | 0.0352 | 0.1208 | 0.5922 | 0.2193 |
| 4.27 to 8.53 | 0.3674 | 0.1203 | 0.1968 | 0.0064 | 0.0438 |
| 8.53 to 12.80 | 0.1911 | 0.1856 | 0.0043 | 0.0007 | 0.0005 |
| 12.80 to 17.07 | 0.2862 | 0.2821 | 0.0035 | 0.0003 | 0.0003 |
| 17.07 to 21.33 | 0.2639 | 0.2604 | 0.0023 | 0.0002 | 0.0010 |
| 21.33 to 25.60 | 0.2991 | 0.2963 | 0.0021 | 0.0001 | 0.0006 |
| 25.60 to 29.87 | 0.2130 | 0.2110 | 0.0019 | 0.0000 | 0.0000 |
| 29.87 to 34.13 | 0.0787 | 0.0779 | 0.0008 | 0.0000 | 0.0000 |
| 34.13 to 38.40 | 0.0889 | 0.0883 | 0.0006 | 0.0000 | 0.0000 |
| 38.40 to 42.67 | 0.0222 | 0.0221 | 0.0001 | 0.0000 | 0.0000 |
| 42.67 to 46.94 | 0.0991 | 0.0984 | 0.0000 | 0.0000 | 0.0007 |
| 46.94 to 51.20 | 0.0787 | 0.0781 | 0.0000 | 0.0000 | 0.0006 |
| 123.74 to 128.01 | 0.0444 | 0.0444 | 0.0000 | 0.0000 | 0.0000 |

#### Heat capacity and entropy

With x = hν/kT, a mode adds k·x²eˣ/(eˣ − 1)² to the heat capacity, k[x/(eˣ − 1) − ln(1 − e⁻ˣ)] to the entropy, and hν/2 + kT ln(1 − e⁻ˣ) to the free energy. These are averaged over the mesh, and given per atom. The mean square frequency is 624.06 THz², which corresponds to a Debye temperature of (h/k)·√(5⟨ν²⟩/3) = 1548 K.

| T (K) | Free energy (meV) | Energy (meV) | Entropy (k) | Cv (k) | Cv (J/(g K)) |
| --- | --- | --- | --- | --- | --- |
| 0 | 100.80 | 100.80 | 0.0000 | 0.0000 | 0.0000 |
| 30 | 100.55 | 101.30 | 0.2922 | 0.4938 | 0.1255 |
| 40 | 100.23 | 101.80 | 0.4568 | 0.6505 | 0.1654 |
| 50 | 99.76 | 102.41 | 0.6155 | 0.7716 | 0.1962 |
| 75 | 98.04 | 104.33 | 0.9721 | 0.9861 | 0.2507 |
| 100 | 95.61 | 106.62 | 1.2776 | 1.1388 | 0.2895 |
| 125 | 92.56 | 109.21 | 1.5457 | 1.2666 | 0.3220 |
| 150 | 88.97 | 112.07 | 1.7871 | 1.3831 | 0.3516 |
| 200 | 80.33 | 118.50 | 2.2148 | 1.5967 | 0.4059 |
| 250 | 69.96 | 125.79 | 2.5918 | 1.7859 | 0.4540 |
| 300 | 58.04 | 133.85 | 2.9323 | 1.9495 | 0.4956 |
| 350 | 44.73 | 142.56 | 3.2436 | 2.0884 | 0.5310 |
| 400 | 30.13 | 151.82 | 3.5303 | 2.2054 | 0.5607 |
| 450 | 14.34 | 161.54 | 3.7959 | 2.3036 | 0.5857 |
| 500 | −2.55 | 171.64 | 4.0430 | 2.3861 | 0.6066 |
| 600 | −39.36 | 192.79 | 4.4900 | 2.5142 | 0.6392 |
| 700 | −79.79 | 214.87 | 4.8849 | 2.6067 | 0.6627 |
| 800 | −123.43 | 237.65 | 5.2376 | 2.6750 | 0.6801 |
| 900 | −169.96 | 260.93 | 5.5558 | 2.7267 | 0.6932 |
| 1000 | −219.10 | 284.61 | 5.8453 | 2.7666 | 0.7034 |

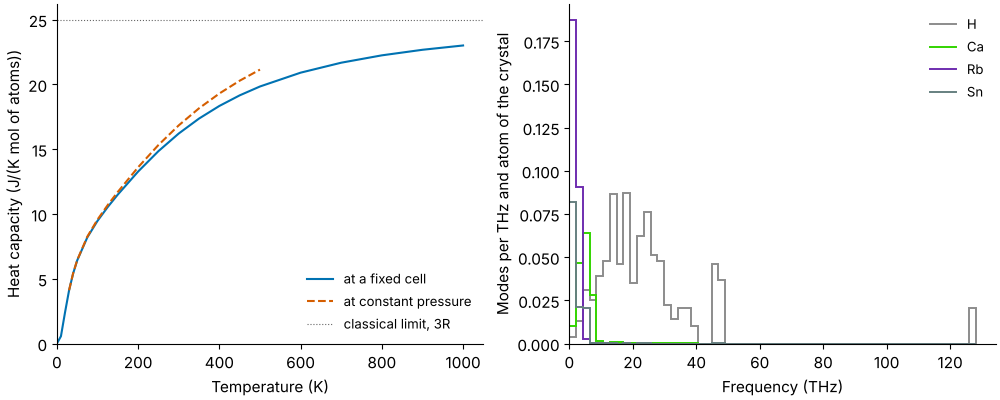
The lattice's heat capacity in F1 (left), and the density of the phonons from which it comes, divided among the elements by their shares of each mode's kinetic energy (right). The curve at constant pressure ends before the strain from warming passes 1.7% in the mean or 3% in one direction.

#### Stiffness

The cell was strained by ±0.6% in each of the six Voigt directions, with shears as engineering strains, and its atoms were relaxed each time. x, y and z are the Cartesian axes in which the conventional cell's unit vectors are a = (1.000, 0.000, 0.001), b = (0.309, 0.951, 0.001), c = (0.012, 0.216, 0.976). Stresses are in GPa, and positive in tension.

| Strain | xx | yy | zz | yz | xz | xy | Energy (meV/atom) | Largest shift (Å) |
| --- | --- | --- | --- | --- | --- | --- | --- | --- |
| +xx | 0.166 | 0.048 | 0.049 | −0.004 | −0.004 | −0.002 | 0.061 | 0.018 |
| −xx | −0.167 | −0.050 | −0.050 | 0.003 | 0.004 | 0.003 | 0.061 | 0.019 |
| +yy | 0.048 | 0.196 | 0.045 | 0.004 | 0.000 | −0.020 | 0.072 | 0.019 |
| −yy | −0.051 | −0.204 | −0.047 | −0.006 | 0.000 | 0.022 | 0.075 | 0.018 |
| +zz | 0.048 | 0.044 | 0.130 | −0.002 | −0.001 | 0.001 | 0.048 | 0.033 |
| −zz | −0.050 | −0.047 | −0.133 | 0.001 | 0.002 | 0.000 | 0.048 | 0.034 |
| +yz | −0.004 | 0.004 | −0.002 | 0.040 | −0.005 | 0.000 | 0.014 | 0.016 |
| −yz | 0.003 | −0.005 | 0.001 | −0.040 | 0.005 | 0.001 | 0.014 | 0.015 |
| +xz | −0.005 | −0.001 | −0.001 | −0.006 | 0.032 | −0.001 | 0.012 | 0.028 |
| −xz | 0.004 | −0.001 | 0.002 | 0.005 | −0.031 | 0.002 | 0.012 | 0.029 |
| +xy | −0.003 | −0.020 | 0.000 | −0.001 | −0.002 | 0.051 | 0.019 | 0.019 |
| −xy | 0.002 | 0.020 | 0.000 | 0.001 | 0.002 | −0.051 | 0.018 | 0.019 |

Each column of the stiffness is the difference between two such stresses over 0.012. So C₁₁ = (0.166 − (−0.167))/0.012 = 27.8 GPa. Making the matrix symmetric and giving it the relaxed structure's symmetry changes no entry by more than 0.1 GPa.

| C (GPa) | xx | yy | zz | yz | xz | xy |
| --- | --- | --- | --- | --- | --- | --- |
| xx | 27.8 | 8.2 | 8.2 | −0.6 | −0.7 | −0.4 |
| yy | 8.2 | 33.4 | 7.6 | 0.8 | 0.0 | −3.4 |
| zz | 8.2 | 7.6 | 21.9 | −0.2 | −0.2 | 0.0 |
| yz | −0.6 | 0.8 | −0.2 | 6.6 | −0.9 | −0.1 |
| xz | −0.7 | 0.0 | −0.2 | −0.9 | 5.2 | −0.3 |
| xy | −0.4 | −3.4 | 0.0 | −0.1 | −0.3 | 8.5 |

Its least eigenvalue is 4.7 GPa, so it resists every strain. Its inverse is the compliance S, and one over the sum of S's upper left nine entries is the static bulk modulus under even pressure, 14.0 GPa.

#### Grüneisen parameters

The force constants were calculated again in each of the twelve strained cells. A mode with eigenvector e and angular frequency ω then has γᵢ = −⟨e|∂D/∂εᵢ|e⟩/(2ω²) = −∂ln ω/∂εᵢ, where D is the dynamical matrix, and its volume parameter is the mean of γ along x, y and z. The optical modes at Γ are these. Modes within 0.005 THz share their mean. No separate long-range electric term is added to the phonons, so the splitting of longitudinal from transverse optical modes is missing at Γ and rough near it.

| Mode | THz | Mostly | γ xx | γ yy | γ zz | γ volume |
| --- | --- | --- | --- | --- | --- | --- |
| 4 | 0.70 | Sn 47% | 1.17 | 1.21 | −0.13 | 0.75 |
| 5 | 0.79 | Sn 51% | 2.89 | 1.86 | 3.90 | 2.88 |
| 6 | 0.82 | Rb 53% | 0.34 | 2.16 | 0.29 | 0.93 |
| 7 | 0.86 | Rb 68% | 2.14 | 1.00 | −0.39 | 0.92 |
| 8 | 0.95 | Rb 74% | 2.13 | 2.04 | 2.02 | 2.06 |
| 9 | 1.04 | Rb 51% | 2.64 | 1.71 | 3.34 | 2.56 |
| 10 | 1.13 | Rb 67% | 2.39 | 1.80 | 2.07 | 2.09 |
| 11 | 1.24 | Sn 66% | 1.16 | 0.83 | 1.18 | 1.05 |
| 12 | 1.30 | Rb 72% | 1.90 | 1.00 | 1.20 | 1.37 |
| 13 | 1.31 | Rb 70% | 2.49 | 1.80 | 1.06 | 1.79 |
| 14 | 1.38 | Rb 59% | 2.19 | 2.22 | 1.45 | 1.95 |
| 15 | 1.46 | Rb 68% | 1.85 | 1.61 | 2.16 | 1.87 |
| 16 | 1.50 | Rb 57% | 1.07 | 1.71 | 1.37 | 1.38 |
| 17 | 1.54 | Rb 80% | 1.43 | 2.42 | 1.45 | 1.77 |
| 18 | 1.59 | Rb 77% | 1.12 | 1.72 | 1.65 | 1.50 |
| 19 | 1.67 | Rb 62% | 1.57 | 1.91 | 2.12 | 1.87 |
| 20 | 1.73 | Rb 80% | 1.54 | 1.39 | 1.43 | 1.45 |
| 21 | 1.80 | Rb 73% | 1.53 | 1.79 | 1.71 | 1.68 |
| 22 | 1.83 | Rb 66% | 2.22 | 1.83 | 1.48 | 1.84 |
| 23 | 1.89 | Rb 73% | 1.89 | 1.17 | 1.80 | 1.62 |
| 24 | 1.95 | Rb 73% | 0.79 | 1.85 | 1.97 | 1.53 |
| 25 | 1.99 | Rb 74% | 1.90 | 1.39 | 2.97 | 2.08 |
| 26 | 2.07 | Rb 74% | 1.85 | 1.78 | 1.86 | 1.83 |
| 27 | 2.14 | Rb 82% | 1.54 | 1.79 | 1.39 | 1.57 |
| 28 | 2.15 | Rb 74% | 1.47 | 0.46 | 1.32 | 1.09 |
| 29 | 2.18 | Rb 76% | 1.66 | 1.57 | 1.48 | 1.57 |
| 30 | 2.24 | Rb 76% | 1.83 | 1.77 | 1.32 | 1.64 |
| 31 | 2.27 | Rb 85% | 1.56 | 1.49 | 2.29 | 1.78 |
| 32 | 2.33 | Rb 90% | 1.12 | 0.81 | 1.17 | 1.03 |
| 33 | 2.46 | Rb 86% | 0.69 | 1.33 | 1.19 | 1.07 |
| 34 | 2.50 | Rb 74% | 1.37 | 1.38 | 1.90 | 1.55 |
| 35 | 2.59 | Rb 61% | 0.93 | 1.11 | 1.25 | 1.10 |
| 36 | 2.63 | Rb 45% | 1.76 | 0.37 | 1.31 | 1.15 |
| 37 | 2.67 | Rb 71% | 1.71 | 0.55 | 1.57 | 1.28 |
| 38 | 2.69 | Rb 68% | 1.81 | 1.41 | 1.46 | 1.56 |
| 39 | 2.77 | Rb 79% | 2.12 | 0.70 | 1.35 | 1.39 |
| 40 | 3.39 | Ca 40% | 0.83 | 0.98 | 0.44 | 0.75 |
| 41 | 3.62 | Ca 86% | 0.44 | −0.87 | 0.28 | −0.05 |
| 42 | 3.69 | H 68% | 0.83 | 2.68 | 0.72 | 1.41 |
| 43 | 4.10 | Ca 90% | 0.67 | 0.12 | 0.51 | 0.44 |
| 44 | 4.35 | Ca 94% | 0.17 | 0.37 | 0.28 | 0.28 |
| 45 | 4.44 | Sn 58% | 0.33 | 1.08 | 0.50 | 0.64 |
| 46 | 4.47 | Sn 64% | 0.31 | 1.00 | 0.45 | 0.59 |
| 47 | 4.50 | Sn 63% | 0.38 | 0.99 | 1.08 | 0.82 |
| 48 | 4.69 | Ca 90% | 0.51 | −0.13 | 0.31 | 0.23 |
| 49 | 4.94 | Ca 72% | 0.90 | 0.94 | 1.73 | 1.19 |
| 50 | 5.05 | H 75% | 1.39 | 2.94 | 9.04 | 4.46 |
| 51 | 5.41 | Ca 89% | 0.75 | 0.98 | 0.11 | 0.61 |
| 52 | 5.65 | H 89% | −1.08 | 4.79 | −0.89 | 0.94 |
| 53 | 6.18 | Ca 93% | 0.98 | 0.82 | 0.41 | 0.74 |
| 54 | 6.23 | H 99% | 2.06 | 0.65 | 3.21 | 1.97 |
| 55 | 6.38 | Ca 98% | 0.93 | 0.81 | 0.11 | 0.62 |
| 56 | 6.62 | Ca 97% | 0.43 | 1.41 | 0.20 | 0.68 |
| 57 | 7.07 | Ca 88% | 0.85 | 1.40 | 0.18 | 0.81 |
| 58 | 7.80 | Ca 93% | 1.05 | 0.59 | 0.22 | 0.62 |
| 59 | 7.96 | H 98% | 1.45 | 0.73 | 1.95 | 1.37 |
| 60 | 8.22 | H 97% | 0.52 | 2.54 | 0.23 | 1.10 |
| 61 | 8.52 | H 99% | 1.87 | 1.32 | 2.77 | 1.99 |
| 62 | 8.75 | H 99% | 2.08 | 0.67 | 2.50 | 1.75 |
| 63 | 9.00 | H 98% | 2.11 | 0.63 | 1.69 | 1.48 |
| 64 | 9.38 | H 86% | 2.53 | 1.34 | 0.07 | 1.31 |
| 65 | 11.65 | H 100% | 3.50 | 0.15 | 0.32 | 1.33 |
| 66 | 11.75 | H 94% | 2.52 | 0.10 | 0.48 | 1.04 |
| 67 | 11.85 | H 100% | 3.22 | 0.52 | 0.40 | 1.38 |
| 68 | 12.18 | H 100% | 0.35 | 1.47 | 2.20 | 1.34 |
| 69 | 12.42 | H 99% | 1.22 | 1.24 | 0.67 | 1.04 |
| 70 | 13.00 | H 97% | 1.48 | 0.11 | 0.31 | 0.64 |
| 71 | 13.14 | H 99% | 0.94 | 0.72 | 0.88 | 0.85 |
| 72 | 13.36 | H 98% | 1.31 | 1.04 | 1.17 | 1.17 |
| 73 | 13.40 | H 99% | 0.55 | 1.04 | 0.54 | 0.71 |
| 74 | 13.73 | H 99% | 1.09 | 0.23 | 0.80 | 0.71 |
| 75 | 14.20 | H 99% | 1.73 | 0.44 | 0.59 | 0.92 |
| 76 | 14.41 | H 99% | 0.77 | 0.91 | 0.56 | 0.75 |
| 77 | 14.65 | H 99% | 0.90 | 0.36 | 0.54 | 0.60 |
| 78 | 14.78 | H 99% | 0.30 | 1.77 | 1.00 | 1.03 |
| 79 | 15.53 | H 99% | 1.62 | 0.54 | 0.94 | 1.03 |
| 80 | 15.77 | H 98% | 1.14 | 1.42 | 0.63 | 1.07 |
| 81 | 16.47 | H 98% | 1.12 | 0.43 | −0.01 | 0.51 |
| 82 | 16.76 | H 98% | 0.93 | 1.07 | 0.35 | 0.78 |
| 83 | 17.32 | H 97% | 0.85 | 1.10 | 0.35 | 0.77 |
| 84 | 17.41 | H 99% | 0.34 | 0.41 | 0.43 | 0.39 |
| 85 | 17.61 | H 99% | 0.49 | 0.69 | 0.46 | 0.55 |
| 86 | 17.83 | H 99% | 0.61 | 0.58 | 0.61 | 0.60 |
| 87 | 18.01 | H 99% | 0.55 | 0.32 | 1.28 | 0.72 |
| 88 | 18.23 | H 99% | 0.52 | 0.58 | 1.12 | 0.74 |
| 89 | 18.67 | H 99% | 0.20 | 0.81 | 0.20 | 0.40 |
| 90 | 18.92 | H 99% | 0.36 | 1.10 | 0.43 | 0.63 |
| 91 | 19.29 | H 99% | 0.26 | 0.79 | 0.25 | 0.43 |
| 92 | 19.34 | H 98% | 0.61 | 1.44 | 0.33 | 0.79 |
| 93 | 21.05 | H 98% | 0.58 | 0.59 | 0.78 | 0.65 |
| 94 | 21.35 | H 98% | 0.52 | 0.54 | 0.38 | 0.48 |
| 95 | 21.91 | H 98% | 0.51 | 0.90 | 0.98 | 0.80 |
| 96 | 22.70 | H 99% | 0.45 | 0.61 | 0.49 | 0.52 |
| 97 | 22.86 | H 99% | 0.19 | 0.05 | 0.28 | 0.17 |
| 98 | 23.11 | H 99% | 0.18 | 0.45 | 0.24 | 0.29 |
| 99 | 23.22 | H 99% | 0.45 | 0.51 | 0.33 | 0.43 |
| 100 | 23.27 | H 99% | 0.28 | 0.41 | 0.49 | 0.39 |
| 101 | 23.54 | H 99% | 0.29 | 0.11 | 0.13 | 0.18 |
| 102 | 23.64 | H 99% | 0.41 | 0.15 | 0.22 | 0.26 |
| 103 | 23.70 | H 99% | 0.45 | 0.76 | 0.39 | 0.54 |
| 104 | 24.10 | H 99% | 0.63 | 0.80 | 0.41 | 0.61 |
| 105 | 24.43 | H 99% | 0.19 | 0.80 | 0.57 | 0.52 |
| 106 | 24.66 | H 99% | 0.31 | 0.55 | 0.28 | 0.38 |
| 107 | 25.27 | H 99% | 0.27 | 0.99 | 0.31 | 0.52 |
| 108 | 25.58 | H 99% | 0.46 | 0.80 | 0.32 | 0.53 |
| 109 | 25.90 | H 99% | 0.57 | 0.74 | 0.28 | 0.53 |
| 110 | 26.42 | H 98% | 0.73 | 0.72 | 0.37 | 0.61 |
| 111 | 26.95 | H 99% | 0.62 | 0.60 | 0.52 | 0.58 |
| 112 | 27.31 | H 100% | 0.34 | 0.48 | 0.63 | 0.48 |
| 113 | 27.99 | H 99% | 0.48 | 0.79 | 0.51 | 0.59 |
| 114 | 28.42 | H 99% | 0.42 | 1.20 | 0.30 | 0.64 |
| 115 | 29.12 | H 99% | 0.41 | 1.05 | 0.36 | 0.61 |
| 116 | 29.53 | H 99% | 0.55 | 0.52 | 0.34 | 0.47 |
| 117 | 30.41 | H 99% | 0.40 | 0.58 | 0.32 | 0.44 |
| 118 | 30.97 | H 99% | 0.41 | 1.28 | 0.32 | 0.67 |
| 119 | 31.93 | H 99% | 0.64 | 0.60 | 0.30 | 0.52 |
| 120 | 33.03 | H 99% | 0.67 | 0.37 | 0.32 | 0.45 |
| 121 | 34.37 | H 99% | 0.44 | 0.77 | 0.42 | 0.54 |
| 122 | 35.10 | H 99% | 0.31 | 0.52 | 0.28 | 0.37 |
| 123 | 37.09 | H 99% | 0.44 | 1.08 | 0.31 | 0.61 |
| 124 | 37.19 | H 100% | 0.33 | 0.94 | 0.26 | 0.51 |
| 125 | 38.63 | H 99% | 0.68 | 0.64 | 0.35 | 0.56 |
| 126 | 45.16 | H 99% | 0.04 | 0.05 | 0.24 | 0.11 |
| 127 | 45.97 | H 99% | 0.11 | −0.04 | 0.21 | 0.09 |
| 128 | 46.12 | H 99% | 0.29 | 0.17 | 0.27 | 0.24 |
| 129 | 46.75 | H 99% | 0.05 | 0.06 | 0.39 | 0.17 |
| 130 | 47.04 | H 99% | 0.06 | 0.10 | 0.32 | 0.16 |
| 131 | 47.36 | H 99% | 0.11 | 0.07 | 0.31 | 0.16 |
| 132 | 47.52 | H 99% | 0.22 | 0.18 | 0.35 | 0.25 |
| 133 | 48.40 | H 99% | 0.18 | 0.38 | 0.36 | 0.30 |
| 134 | 127.96 | H 100% | −0.02 | −0.03 | −0.02 | −0.02 |
| 135 | 127.97 | H 100% | 0.00 | −0.02 | −0.06 | −0.03 |

Over the whole mesh, with the branches numbered by frequency at each wave vector:

| Branch | Range (THz) | Mean γ | Its standard deviation | Heat capacity at 300 K (k) | Mostly |
| --- | --- | --- | --- | --- | --- |
| 1 | 0.15 to 0.65 | 1.78 | 1.79 | 0.999 | Rb 58% |
| 2 | 0.19 to 0.86 | 0.96 | 0.88 | 0.999 | Rb 63% |
| 3 | 0.27 to 0.94 | 1.45 | 0.50 | 0.999 | Rb 60% |
| 4 | 0.59 to 1.04 | 1.25 | 0.44 | 0.998 | Rb 55% |
| 5 | 0.63 to 1.08 | 1.26 | 0.43 | 0.998 | Rb 54% |
| 6 | 0.83 to 1.13 | 1.59 | 0.54 | 0.998 | Rb 59% |
| 7 | 0.89 to 1.16 | 1.63 | 0.46 | 0.998 | Rb 61% |
| 8 | 0.96 to 1.20 | 1.62 | 0.36 | 0.997 | Rb 58% |
| 9 | 1.05 to 1.26 | 1.50 | 0.37 | 0.997 | Rb 58% |
| 10 | 1.11 to 1.30 | 1.43 | 0.29 | 0.997 | Rb 56% |
| 11 | 1.17 to 1.35 | 1.44 | 0.32 | 0.996 | Rb 57% |
| 12 | 1.21 to 1.39 | 1.46 | 0.29 | 0.996 | Rb 55% |
| 13 | 1.30 to 1.46 | 1.55 | 0.24 | 0.996 | Rb 58% |
| 14 | 1.33 to 1.51 | 1.52 | 0.28 | 0.996 | Rb 65% |
| 15 | 1.42 to 1.55 | 1.56 | 0.30 | 0.995 | Rb 70% |
| 16 | 1.50 to 1.63 | 1.63 | 0.23 | 0.995 | Rb 72% |
| 17 | 1.54 to 1.67 | 1.64 | 0.26 | 0.994 | Rb 73% |
| 18 | 1.59 to 1.72 | 1.59 | 0.22 | 0.994 | Rb 74% |
| 19 | 1.63 to 1.76 | 1.53 | 0.22 | 0.994 | Rb 73% |
| 20 | 1.69 to 1.82 | 1.51 | 0.20 | 0.993 | Rb 75% |
| 21 | 1.74 to 1.87 | 1.62 | 0.22 | 0.993 | Rb 76% |
| 22 | 1.81 to 1.93 | 1.62 | 0.22 | 0.993 | Rb 76% |
| 23 | 1.85 to 1.97 | 1.59 | 0.21 | 0.992 | Rb 74% |
| 24 | 1.90 to 2.04 | 1.63 | 0.21 | 0.992 | Rb 76% |
| 25 | 1.93 to 2.06 | 1.55 | 0.23 | 0.991 | Rb 77% |
| 26 | 1.98 to 2.10 | 1.54 | 0.22 | 0.991 | Rb 76% |
| 27 | 2.04 to 2.15 | 1.44 | 0.16 | 0.991 | Rb 77% |
| 28 | 2.07 to 2.19 | 1.41 | 0.20 | 0.990 | Rb 77% |
| 29 | 2.15 to 2.24 | 1.44 | 0.19 | 0.990 | Rb 78% |
| 30 | 2.19 to 2.27 | 1.38 | 0.20 | 0.990 | Rb 78% |
| 31 | 2.22 to 2.32 | 1.36 | 0.15 | 0.989 | Rb 81% |
| 32 | 2.29 to 2.38 | 1.31 | 0.14 | 0.988 | Rb 76% |
| 33 | 2.34 to 2.47 | 1.23 | 0.24 | 0.988 | Rb 75% |
| 34 | 2.43 to 2.51 | 1.34 | 0.18 | 0.987 | Rb 71% |
| 35 | 2.50 to 2.63 | 1.29 | 0.25 | 0.986 | Rb 61% |
| 36 | 2.62 to 2.77 | 1.04 | 0.30 | 0.985 | Rb 69% |
| 37 | 2.67 to 2.88 | 0.87 | 0.45 | 0.984 | Rb 64% |
| 38 | 2.68 to 2.95 | 0.89 | 0.54 | 0.983 | Rb 56% |
| 39 | 2.78 to 3.24 | 0.67 | 0.39 | 0.981 | Ca 49% |
| 40 | 3.22 to 3.38 | 0.68 | 0.12 | 0.977 | Ca 43% |
| 41 | 3.36 to 3.64 | 0.73 | 0.22 | 0.974 | Ca 48% |
| 42 | 3.48 to 3.86 | 0.43 | 0.31 | 0.972 | Ca 73% |
| 43 | 3.78 to 4.27 | 0.46 | 0.30 | 0.967 | Ca 81% |
| 44 | 4.18 to 4.37 | 0.48 | 0.10 | 0.962 | Ca 87% |
| 45 | 4.39 to 4.48 | 0.96 | 0.29 | 0.959 | Sn 64% |
| 46 | 4.45 to 4.50 | 0.67 | 0.14 | 0.958 | Sn 74% |
| 47 | 4.48 to 4.56 | 0.66 | 0.13 | 0.958 | Ca 48% |
| 48 | 4.54 to 4.94 | 0.49 | 0.16 | 0.953 | Ca 91% |
| 49 | 4.79 to 5.05 | 2.22 | 1.04 | 0.949 | Ca 53% |
| 50 | 4.98 to 5.20 | 2.92 | 1.23 | 0.947 | H 47% |
| 51 | 5.05 to 5.45 | 0.96 | 0.46 | 0.943 | Ca 86% |
| 52 | 5.38 to 5.64 | 0.70 | 0.17 | 0.937 | H 55% |
| 53 | 5.56 to 6.17 | 0.64 | 0.10 | 0.933 | Ca 57% |
| 54 | 5.86 to 6.35 | 1.05 | 0.63 | 0.923 | Ca 64% |
| 55 | 6.21 to 6.42 | 1.44 | 0.69 | 0.918 | H 55% |
| 56 | 6.40 to 6.75 | 0.85 | 0.45 | 0.914 | Ca 81% |
| 57 | 7.08 to 7.63 | 0.68 | 0.12 | 0.893 | Ca 94% |
| 58 | 7.44 to 7.84 | 0.74 | 0.12 | 0.883 | Ca 92% |
| 59 | 7.96 to 8.05 | 1.35 | 0.14 | 0.874 | H 98% |
| 60 | 8.08 to 8.25 | 1.16 | 0.17 | 0.869 | H 98% |
| 61 | 8.52 to 8.63 | 1.92 | 0.16 | 0.857 | H 99% |
| 62 | 8.65 to 8.77 | 1.90 | 0.21 | 0.852 | H 99% |
| 63 | 9.00 to 9.12 | 1.55 | 0.02 | 0.842 | H 99% |
| 64 | 9.38 to 10.20 | 1.33 | 0.03 | 0.821 | H 86% |
| 65 | 11.58 to 11.85 | 1.41 | 0.03 | 0.751 | H 99% |
| 66 | 11.73 to 12.25 | 1.22 | 0.13 | 0.741 | H 98% |
| 67 | 11.86 to 12.37 | 1.13 | 0.17 | 0.736 | H 98% |
| 68 | 12.18 to 12.50 | 1.15 | 0.13 | 0.729 | H 99% |
| 69 | 12.41 to 12.96 | 0.96 | 0.08 | 0.718 | H 98% |
| 70 | 12.87 to 13.10 | 0.83 | 0.10 | 0.706 | H 99% |
| 71 | 13.04 to 13.37 | 0.88 | 0.11 | 0.700 | H 99% |
| 72 | 13.31 to 13.59 | 0.79 | 0.17 | 0.690 | H 98% |
| 73 | 13.41 to 13.93 | 0.81 | 0.18 | 0.682 | H 99% |
| 74 | 13.73 to 14.06 | 0.60 | 0.20 | 0.672 | H 99% |
| 75 | 14.00 to 14.41 | 0.62 | 0.11 | 0.663 | H 99% |
| 76 | 14.31 to 14.72 | 0.76 | 0.10 | 0.649 | H 99% |
| 77 | 14.66 to 14.99 | 0.87 | 0.11 | 0.638 | H 98% |
| 78 | 14.78 to 15.23 | 0.94 | 0.09 | 0.632 | H 98% |
| 79 | 15.19 to 15.58 | 0.87 | 0.15 | 0.619 | H 98% |
| 80 | 15.78 to 16.26 | 0.96 | 0.11 | 0.595 | H 98% |
| 81 | 16.29 to 16.68 | 0.83 | 0.20 | 0.577 | H 98% |
| 82 | 16.73 to 17.41 | 0.74 | 0.17 | 0.557 | H 98% |
| 83 | 17.32 to 17.48 | 0.50 | 0.16 | 0.544 | H 99% |
| 84 | 17.41 to 17.75 | 0.60 | 0.09 | 0.536 | H 99% |
| 85 | 17.62 to 17.89 | 0.72 | 0.12 | 0.531 | H 99% |
| 86 | 17.84 to 18.05 | 0.80 | 0.08 | 0.524 | H 99% |
| 87 | 17.98 to 18.28 | 0.71 | 0.03 | 0.516 | H 99% |
| 88 | 18.24 to 18.83 | 0.64 | 0.07 | 0.504 | H 99% |
| 89 | 18.60 to 19.01 | 0.57 | 0.12 | 0.493 | H 99% |
| 90 | 18.90 to 19.21 | 0.57 | 0.09 | 0.486 | H 99% |
| 91 | 19.22 to 19.65 | 0.50 | 0.15 | 0.475 | H 99% |
| 92 | 19.36 to 20.41 | 0.75 | 0.04 | 0.459 | H 98% |
| 93 | 20.56 to 21.33 | 0.69 | 0.09 | 0.424 | H 98% |
| 94 | 20.90 to 21.70 | 0.63 | 0.11 | 0.410 | H 99% |
| 95 | 21.61 to 22.20 | 0.59 | 0.15 | 0.394 | H 99% |
| 96 | 22.23 to 22.73 | 0.64 | 0.10 | 0.377 | H 99% |
| 97 | 22.86 to 23.08 | 0.25 | 0.09 | 0.361 | H 99% |
| 98 | 23.00 to 23.26 | 0.40 | 0.06 | 0.356 | H 99% |
| 99 | 23.15 to 23.38 | 0.30 | 0.05 | 0.351 | H 99% |
| 100 | 23.26 to 23.57 | 0.32 | 0.08 | 0.346 | H 99% |
| 101 | 23.53 to 23.78 | 0.28 | 0.09 | 0.342 | H 99% |
| 102 | 23.61 to 23.99 | 0.32 | 0.07 | 0.337 | H 99% |
| 103 | 23.70 to 24.27 | 0.49 | 0.06 | 0.332 | H 99% |
| 104 | 24.01 to 24.64 | 0.49 | 0.05 | 0.322 | H 99% |
| 105 | 24.44 to 24.83 | 0.46 | 0.06 | 0.314 | H 99% |
| 106 | 24.63 to 25.08 | 0.49 | 0.07 | 0.307 | H 99% |
| 107 | 25.08 to 25.80 | 0.52 | 0.04 | 0.295 | H 99% |
| 108 | 25.59 to 26.06 | 0.51 | 0.03 | 0.282 | H 99% |
| 109 | 25.91 to 26.42 | 0.50 | 0.05 | 0.275 | H 99% |
| 110 | 26.42 to 26.95 | 0.53 | 0.04 | 0.263 | H 99% |
| 111 | 26.96 to 27.50 | 0.49 | 0.06 | 0.248 | H 99% |
| 112 | 27.32 to 27.83 | 0.49 | 0.02 | 0.241 | H 99% |
| 113 | 27.97 to 28.51 | 0.61 | 0.02 | 0.229 | H 99% |
| 114 | 28.42 to 28.72 | 0.60 | 0.04 | 0.221 | H 99% |
| 115 | 28.86 to 29.12 | 0.59 | 0.02 | 0.211 | H 99% |
| 116 | 29.17 to 29.69 | 0.53 | 0.03 | 0.204 | H 99% |
| 117 | 29.55 to 30.40 | 0.51 | 0.05 | 0.194 | H 99% |
| 118 | 30.70 to 31.34 | 0.75 | 0.05 | 0.174 | H 99% |
| 119 | 31.65 to 32.46 | 0.46 | 0.03 | 0.159 | H 99% |
| 120 | 32.60 to 33.17 | 0.38 | 0.06 | 0.146 | H 99% |
| 121 | 34.34 to 35.39 | 0.48 | 0.03 | 0.120 | H 99% |
| 122 | 35.11 to 35.76 | 0.38 | 0.02 | 0.112 | H 99% |
| 123 | 37.01 to 37.12 | 0.53 | 0.03 | 0.094 | H 99% |
| 124 | 37.19 to 37.73 | 0.62 | 0.04 | 0.090 | H 99% |
| 125 | 38.54 to 38.72 | 0.54 | 0.01 | 0.080 | H 99% |
| 126 | 44.86 to 45.15 | 0.10 | 0.00 | 0.039 | H 99% |
| 127 | 45.97 to 46.11 | 0.10 | 0.02 | 0.034 | H 99% |
| 128 | 46.13 to 46.43 | 0.20 | 0.04 | 0.033 | H 99% |
| 129 | 46.47 to 46.75 | 0.18 | 0.01 | 0.032 | H 99% |
| 130 | 46.82 to 47.14 | 0.21 | 0.03 | 0.031 | H 99% |
| 131 | 47.37 to 48.14 | 0.17 | 0.01 | 0.028 | H 99% |
| 132 | 47.53 to 48.42 | 0.25 | 0.01 | 0.027 | H 99% |
| 133 | 48.39 to 48.71 | 0.27 | 0.03 | 0.026 | H 99% |
| 134 | 127.96 to 127.97 | −0.02 | 0.00 | 0.000 | H 100% |
| 135 | 127.97 to 127.99 | −0.03 | 0.00 | 0.000 | H 100% |

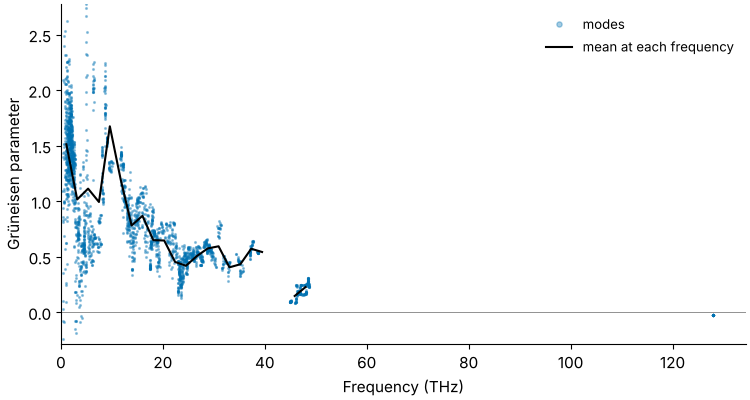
The volume Grüneisen parameters of 2,500 modes of F1 picked at random from the mesh, of which 27 lie outside the plot. A positive one softens as the crystal swells. Modes with a negative one hold 0.7% of the heat capacity at 300 K.

#### Expansion to first order

Warming at a fixed cell builds up a thermal pressure, positive in compression, whose slope with temperature is Σ c·γᵢ/V over the modes, where c is a mode's heat capacity. Letting the cell yield turns that into α = S·Σ c·γ/V. At 300 K, Cv = 1.9495 k per atom and V = 19.744 Å³ per atom, so Cv/V = 1.3633 MPa/K.

| Direction | γ, weighted by heat capacity | Thermal pressure's slope (MPa/K) | α (10⁻⁶/K) |
| --- | --- | --- | --- |
| xx | 1.125 | 1.534 | 32.06 |
| yy | 1.089 | 1.485 | 24.24 |
| zz | 1.134 | 1.545 | 49.65 |
| yz | 0.032 | 0.043 | 1.91 |
| xz | −0.204 | −0.278 | −46.74 |
| xy | −0.122 | −0.166 | −9.94 |

The first three add up to a volume coefficient of 105.9×10⁻⁶/K, and the shears are engineering strains. The tensor's principal values are 14.6, 25.3, 66.1×10⁻⁶/K. Zero-point motion alone swells the static cell by 2.88% in volume. The heat capacity at constant pressure adds T·V·α·C·α, which is 0.0758 k per atom at 300 K.

| T (K) | γ = αBV/Cv | α along a (10⁻⁶/K) | along b | along c | α volume | Volume over the static one (%) | Cp (J/(K mol of atoms)) |
| --- | --- | --- | --- | --- | --- | --- | --- |
| 30 | 1.373 | 11.35 | 1.23 | 17.18 | 33.78 | 2.915 | 4.113 |
| 40 | 1.349 | 13.97 | 3.59 | 21.93 | 43.73 | 2.954 | 5.424 |
| 50 | 1.326 | 15.57 | 5.47 | 25.58 | 50.98 | 3.002 | 6.442 |
| 75 | 1.288 | 17.95 | 8.74 | 32.00 | 63.27 | 3.146 | 8.259 |
| 100 | 1.265 | 19.95 | 10.97 | 36.17 | 71.75 | 3.315 | 9.570 |
| 125 | 1.244 | 21.98 | 12.81 | 39.10 | 78.47 | 3.503 | 10.681 |
| 150 | 1.221 | 23.95 | 14.47 | 41.28 | 84.14 | 3.706 | 11.705 |
| 200 | 1.173 | 27.36 | 17.47 | 44.40 | 93.33 | 4.151 | 13.607 |
| 250 | 1.129 | 30.01 | 20.00 | 46.60 | 100.42 | 4.636 | 15.324 |
| 300 | 1.091 | 32.02 | 22.05 | 48.27 | 105.95 | 5.153 | 16.839 |
| 350 | 1.060 | 33.55 | 23.67 | 49.57 | 110.30 | 5.694 | 18.157 |
| 400 | 1.035 | 34.74 | 24.95 | 50.62 | 113.74 | 6.254 | 19.297 |
| 450 | 1.015 | 35.67 | 25.96 | 51.47 | 116.50 | 6.830 | 20.284 |
| 500 | 0.999 | 36.41 | 26.76 | 52.17 | 118.72 | 7.418 | 21.141 |

Under 30 K the mesh is too coarse for the few modes that count. By 600 K the strain from warming has passed 1.7% in the mean or 3% in one direction, and a theory of first order gives no value.

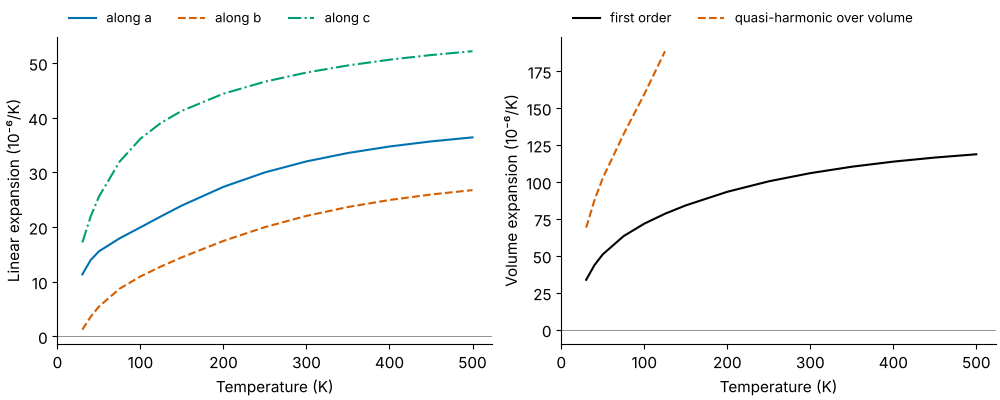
The coefficients of thermal expansion of F1, along the conventional cell's axes to first order (left) and of its volume (right). The first-order curves end before the strain from warming passes 1.7% in the mean or 3% in one direction. The quasi-harmonic curve ends where its least free energy leaves the volumes in the fit, or at 1,000 K.

#### The quasi-harmonic approximation over volume

At each of these volumes the cell's shape and the atoms were relaxed in the static potential, and the phonons were calculated again. Energies are in meV per atom, the static one being measured from the static minimum.

| Change (%) | Volume (Å³/atom) | Static energy | Static pressure (GPa) | Lowest mode (THz) | Mean (THz) | Phonons' free energy at 0 K | 300 K | 600 K | 900 K | In the fit |
| --- | --- | --- | --- | --- | --- | --- | --- | --- | --- | --- |
| −3.5 | 19.053 | 1.13 | 0.541 | 0.23i | 16.544 | 102.63 | 61.33 | −33.86 | −162.05 | no |
| −2.0 | 19.349 | 0.36 | 0.297 | 0.15 | 16.417 | 101.84 | 59.96 | −36.14 | −165.33 | yes |
| −1.0 | 19.546 | 0.09 | 0.144 | 0.15 | 16.331 | 101.31 | 58.97 | −37.82 | −167.74 | yes |
| 0.0 | 19.744 | 0.00 | 0.000 | 0.15 | 16.249 | 100.80 | 58.05 | −39.36 | −169.96 | yes |
| 1.0 | 19.941 | 0.09 | −0.137 | 0.15 | 16.168 | 100.30 | 57.15 | −40.87 | −172.12 | yes |
| 2.0 | 20.139 | 0.33 | −0.266 | 0.15 | 16.088 | 99.80 | 56.24 | −42.40 | −174.32 | yes |
| 3.5 | 20.435 | 0.99 | −0.443 | 0.15 | 15.968 | 99.05 | 54.65 | −45.17 | −178.35 | yes |
| 5.0 | 20.731 | 1.95 | −0.588 | 0.12 | 15.854 | 98.35 | 52.87 | −48.36 | −183.01 | yes |
| 7.0 | 21.126 | 3.59 | −0.745 | 0.14 | 15.755 | 97.74 | 51.97 | −49.78 | −185.01 | no |
| 9.5 | 21.620 | 6.21 | −0.954 | 0.14 | 15.612 | 96.85 | 50.25 | −52.70 | −189.21 | no |

Modes that are imaginary or under 0.1 THz are left out of the sums, and take their entropy with them. So the fit uses the longest run of volumes round the static one in which a real lowest mode keeps a third of its frequency, the share that is left out changes by under 0.05%, the cell relaxed, and the results lie on smooth curves.

The static energy is fitted by a third-order Birch–Murnaghan curve, which gives the calculated pressures within 0.02 GPa, and the phonons' free energy by a parabola, which misses it at 300 K by at most 0.072 meV per atom. Their sum F is least at the equilibrium volume. There B = V·∂²F/∂V², α = (∂s/∂V)/B with s the entropy, and Cp = Cv + T·V·B·α².

| T (K) | Volume (Å³/atom) | B (GPa) | α volume (10⁻⁶/K) | The same to first order | Cp (J/(K mol of atoms)) |
| --- | --- | --- | --- | --- | --- |
| 0 | 20.3538 | 12.5 | 0.0 | 0.0 | 0.000 |
| 50 | 20.4080 | 11.8 | 102.6 | 51.0 | 6.706 |
| 75 | 20.4681 | 11.3 | 132.3 | 63.3 | 8.589 |
| 100 | 20.5428 | 10.6 | 159.4 | 71.8 | 10.024 |
| 125 | 20.6322 | 9.9 | 188.5 | 78.5 | 11.325 |

By 150 K the least free energy has left the volumes in the fit, and no value is given.

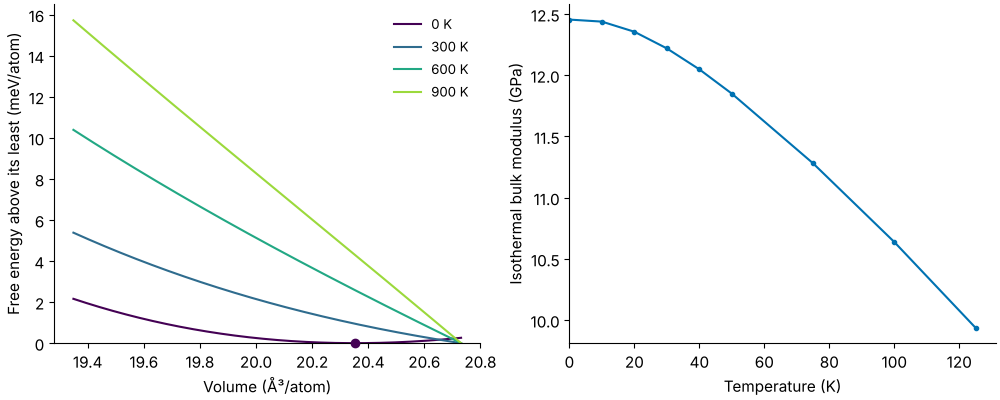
The fitted quasi-harmonic free energy of F1 against volume, each curve measured from its own lowest value, with a dot on each minimum that lies inside the range (left). The bulk modulus is the curvature at the minimum (right).

#### Error bars

The first-order calculation was repeated with a supercell of 225 atoms, a mesh of 8×6×2 and strains of ±1.0%. Its lowest mode is 0.26 THz. At 300 K the two runs give the following.

| Run | α along a (10⁻⁶/K) | along b | along c | α volume | γ = αBV/Cv | Static B (GPa) | Cp (J/(K mol of atoms)) | Entropy (J/(K mol of atoms)) |
| --- | --- | --- | --- | --- | --- | --- | --- | --- |
| Main | 32.02 | 22.05 | 48.27 | 105.95 | 1.09 | 14.04 | 16.84 | 24.38 |
| Repeated | 40.06 | 25.27 | 46.21 | 114.56 | 1.18 | 14.06 | 16.93 | 24.38 |

The route over volume ends at 125 K, so the two theories' difference there is carried to 300 K in proportion to the temperature.

The potential was tested against r²SCAN+rVV10 in a cell of 45 atoms of F1, at rest and with every atom moved at random by about 0.06 Å along each axis, one way and then the opposite way. The part of the forces that changes sign is harmonic, and the part that keeps its sign is anharmonic.

| Part | DFT's rms force (eV/Å) | The potential's over DFT's, by least squares | Rms miss |
| --- | --- | --- | --- |
| Harmonic | 0.6376 | 1.01 | 2% |
| Anharmonic | 0.1891 | 1.00 | 2% |

Scaling each set of constants to match DFT gives a further row. The expansion goes as the cubic constants over the square of the harmonic ones, γ as their plain ratio, B as the harmonic ones, and the entropy as −1.5R times their logarithm.

| Value | Source | Arithmetic | Change |
| --- | --- | --- | --- |
| Volume expansion, first order (10⁻⁶/K) | supercell, mesh and strain | 114.56 − 105.95 | 8.61 |
| Volume expansion, first order (10⁻⁶/K) | the two theories | (188.49 − 78.47) × 300/125 | 264.05 |
| Volume expansion, first order (10⁻⁶/K) | the potential against DFT | 105.95 × (1.01²/1.00 − 1) | 2.13 |
| Grüneisen parameter, αBV/Cv | supercell, mesh and strain | 1.18 − 1.09 | 0.09 |
| Grüneisen parameter, αBV/Cv | the two theories | 264.05 × 0.0103, which is BV/Cv in 10⁶ K | 2.72 |
| Grüneisen parameter, αBV/Cv | the potential against DFT | 1.09 × (1.01/1.00 − 1) | 0.01 |
| Cp (J/(K mol of atoms)) | supercell, mesh and strain | 16.93 − 16.84 | 0.09 |
| Cp (J/(K mol of atoms)) | the expansion's bar | 2 × 264.20/105.95 × 0.63, which is Cp − Cv | 3.14 |
| Vibrational entropy (J/(K mol of atoms)) | supercell, mesh and strain | 24.38 − 24.38 | 0.00 |
| Vibrational entropy (J/(K mol of atoms)) | the potential against DFT | 1.5R × ln 1.01 | 0.12 |
| Static bulk modulus (GPa) | supercell, mesh and strain | 14.06 − 14.04 | 0.02 |
| Static bulk modulus (GPa) | the potential against DFT | 14.04 × (1/1.01 − 1) | −0.14 |

A value's bar is the root of the sum of the squares of its changes, and at least one in the last place that is printed.

### The polymorph's values

| At 300 K | Value | Error bar | The bar covers |
| --- | --- | --- | --- |
| Volume expansion, first order (10⁻⁶/K) | 105.9 | ±264.2 | supercell, mesh and strain; the two theories; the potential against DFT |
| Grüneisen parameter, αBV/Cv | 1.09 | ±2.72 | supercell, mesh and strain; the two theories; the potential against DFT |
| Cp (J/(K mol of atoms)) | 16.84 | ±3.14 | supercell, mesh and strain; the expansion's bar |
| Vibrational entropy (J/(K mol of atoms)) | 24.38 | ±0.12 | supercell, mesh and strain; the potential against DFT |
| Static bulk modulus (GPa) | 14.0 | ±0.1 | supercell, mesh and strain; the potential against DFT |
| Cp (J/(g K)) | 0.515 | ±0.096 | supercell, mesh and strain; the expansion's bar |
| Debye temperature of the hot limit, from the mean square frequency (K) | 1548 | not calculated | nothing |

The linear expansion of F1 at 300 K, to first order and in 10⁻⁶/K, is:

| Run | Along a | Along b | Along c | Least principal value | Middle | Greatest |
| --- | --- | --- | --- | --- | --- | --- |
| Main | 32.0 | 22.0 | 48.3 | 14.6 | 25.3 | 66.1 |
| Repeated with other settings | 40.1 | 25.3 | 46.2 | 20.9 | 28.8 | 64.9 |

As a test, six supercells were drawn from the harmonic phonons' own distribution of displacements, with zero-point motion. This is the rms force that the harmonic constants miss in them, as a share of the whole, at the first of 100, 300 and 600 K where it passes 40%. A large share need not shift an element's mean frequency much.

| T (K) | All atoms of F1 | H | Ca | Rb | Sn |
| --- | --- | --- | --- | --- | --- |
| 100 | 72% | 77% | 37% | 46% | 38% |

No bar covers anharmonicity beyond the quasi-harmonic level or the functional's error. The test against DFT enters only as overall ratios of the forces in a fixed cell, and strains nothing, so the potential's error can be far over these bars, most of all in the bulk modulus. Even at 100 K the two routes give 71.8 and 159.4 × 10⁻⁶/K for F1, so their difference may be partly numerical. In F1 72% of the rms force at 100 K isn't harmonic, so its values at that temperature and above are rough. No separate long-range electric term is added to the phonons, so the splitting of longitudinal from transverse optical modes is missing at Γ and rough near it. Values above room temperature assume that the phase survives.

## Inelastic neutron scattering of polymorph F1

The phonons here are calculated in the learned interatomic potential that was used for the structure search.

A neutron that creates a phonon loses that phonon's energy, so the scattering at each momentum transfer Q maps the spectrum. For one mode of angular frequency ω and eigenvector e, the strength is |Σ b·exp(−Q·U·Q/2)·(Q·e)/√m|²·(n + 1)·ħ/(2ω). Σ runs over the primitive cell's N atoms, b is the natural element's coherent scattering length in pymatgen's table, U the atom's mean square displacement, m its mass and n the mode's occupation. The dynamical matrix is taken at Q with the atoms' positions in its phases, so e already holds the phase factor through which the atoms interfere. S(Q, E) is the sum of the strengths in an energy bin, averaged over the directions of Q, and divided by N and by the bin's width. Modes under 0.1 THz are left out.

Polymorph F1's values are those of ordering F1-1 (P1, 45 atoms) alone. It stands for 100% of the weight at 300 K, which is its own and that of any other orderings that weren't calculated and are assigned to it. It is periodic, so disorder among the sites isn't included.

### Polymorph F1

The phonons are the learned potential's, from a supercell of 360 atoms. In each of 40 shells of Q, 0.25 1/Å thick, 100 vectors were drawn at random. The table gives S(Q, E) in thousandths of fm² per meV and atom, averaged over ranges of Q in 1/Å. Empty rows are skipped. Below the optical modes the scattering comes from few of the vectors, and is the least sure. Warming fills the low modes, but its thermal factor also weakens every one-phonon line, so the warm spectrum can lie under the cold one at high energies.

| Energy (meV) | 20 K, Q 0 to 2 | 20 K, Q 2 to 4 | 20 K, Q 4 to 6 | 20 K, Q 6 to 8 | 20 K, Q 8 to 10 | 300 K, Q 2 to 10 |
| --- | --- | --- | --- | --- | --- | --- |
| 0.0 to 2.6 | 4.4 | 29.9 | 76.0 | 111.5 | 165.7 | 233.3 |
| 2.6 to 5.2 | 14.7 | 84.9 | 185.7 | 301.6 | 425.3 | 339.9 |
| 5.2 to 7.8 | 12.4 | 65.9 | 150.0 | 243.6 | 341.8 | 211.5 |
| 7.8 to 10.3 | 8.3 | 48.2 | 111.9 | 189.4 | 263.2 | 133.0 |
| 10.3 to 12.9 | 2.6 | 16.9 | 39.7 | 61.4 | 85.6 | 46.2 |
| 12.9 to 15.5 | 7.6 | 37.3 | 37.7 | 38.9 | 39.4 | 30.8 |
| 15.5 to 18.1 | 1.3 | 8.1 | 16.2 | 23.5 | 26.7 | 16.8 |
| 18.1 to 20.7 | 3.8 | 15.8 | 26.4 | 35.2 | 42.8 | 21.1 |
| 20.7 to 23.3 | 8.1 | 27.3 | 27.4 | 26.1 | 24.0 | 14.4 |
| 23.3 to 25.8 | 3.3 | 10.7 | 11.4 | 11.1 | 11.7 | 6.4 |
| 25.8 to 28.4 | 6.1 | 16.9 | 16.1 | 14.3 | 13.6 | 7.8 |
| 28.4 to 31.0 | 0.2 | 1.6 | 3.7 | 5.1 | 6.0 | 2.8 |
| 31.0 to 33.6 | 4.0 | 25.6 | 34.5 | 30.3 | 20.5 | 13.2 |
| 33.6 to 36.2 | 8.8 | 40.0 | 45.2 | 31.5 | 16.6 | 12.8 |
| 36.2 to 38.8 | 3.3 | 18.1 | 23.6 | 17.6 | 11.1 | 7.1 |
| 38.8 to 41.4 | 0.9 | 10.2 | 17.1 | 15.4 | 10.6 | 7.6 |
| 41.4 to 43.9 | 0.2 | 1.8 | 2.9 | 3.6 | 2.0 | 1.4 |
| 46.5 to 49.1 | 2.0 | 14.9 | 24.6 | 22.1 | 13.7 | 8.7 |
| 49.1 to 51.7 | 5.0 | 28.2 | 47.4 | 40.1 | 24.3 | 15.1 |
| 51.7 to 54.3 | 2.9 | 18.8 | 28.8 | 26.4 | 17.6 | 10.6 |
| 54.3 to 56.9 | 3.7 | 22.4 | 39.9 | 33.5 | 22.9 | 14.1 |
| 56.9 to 59.4 | 2.3 | 16.3 | 28.0 | 23.9 | 13.7 | 9.0 |
| 59.4 to 62.0 | 2.9 | 18.7 | 34.2 | 30.8 | 20.0 | 12.8 |
| 62.0 to 64.6 | 2.1 | 13.0 | 22.9 | 22.2 | 16.2 | 9.5 |
| 64.6 to 67.2 | 0.9 | 8.2 | 13.7 | 15.5 | 10.1 | 6.5 |
| 67.2 to 69.8 | 1.5 | 10.5 | 19.7 | 19.4 | 13.5 | 8.5 |
| 69.8 to 72.4 | 2.3 | 13.1 | 22.6 | 21.1 | 13.9 | 7.6 |
| 72.4 to 75.0 | 3.0 | 19.7 | 34.0 | 31.8 | 19.9 | 11.4 |
| 75.0 to 77.5 | 2.1 | 13.3 | 21.9 | 20.9 | 14.2 | 7.2 |
| 77.5 to 80.1 | 3.2 | 18.9 | 33.4 | 33.2 | 22.6 | 13.2 |
| 80.1 to 82.7 | 1.1 | 7.9 | 14.0 | 13.7 | 10.5 | 6.4 |
| 82.7 to 85.3 | 0.4 | 2.3 | 3.8 | 4.6 | 3.4 | 2.0 |
| 85.3 to 87.9 | 1.3 | 8.1 | 13.6 | 15.2 | 11.1 | 6.5 |
| 87.9 to 90.5 | 1.2 | 8.9 | 16.0 | 17.1 | 12.8 | 7.5 |
| 90.5 to 93.0 | 0.9 | 7.2 | 11.8 | 13.7 | 9.7 | 5.7 |
| 93.0 to 95.6 | 1.9 | 9.9 | 17.5 | 17.4 | 12.3 | 6.3 |
| 95.6 to 98.2 | 4.9 | 22.9 | 37.5 | 38.6 | 25.5 | 13.8 |
| 98.2 to 100.8 | 2.6 | 12.9 | 22.7 | 24.1 | 16.8 | 9.7 |
| 100.8 to 103.4 | 2.3 | 12.3 | 22.8 | 25.2 | 19.2 | 11.0 |
| 103.4 to 106.0 | 1.2 | 6.4 | 12.4 | 13.7 | 9.7 | 5.9 |
| 106.0 to 108.6 | 1.8 | 9.8 | 18.4 | 19.7 | 15.9 | 8.6 |
| 108.6 to 111.1 | 1.3 | 7.1 | 11.5 | 14.7 | 10.7 | 6.0 |
| 111.1 to 113.7 | 1.4 | 6.5 | 12.3 | 13.3 | 11.4 | 6.2 |
| 113.7 to 116.3 | 1.4 | 6.4 | 12.3 | 14.2 | 11.0 | 6.3 |
| 116.3 to 118.9 | 1.5 | 8.1 | 14.3 | 16.4 | 14.2 | 7.4 |
| 118.9 to 121.5 | 1.4 | 7.2 | 12.5 | 14.2 | 11.1 | 6.3 |
| 121.5 to 124.1 | 1.2 | 5.7 | 11.2 | 12.7 | 9.5 | 5.4 |
| 124.1 to 126.6 | 0.4 | 2.1 | 3.6 | 4.0 | 3.2 | 1.8 |
| 126.6 to 129.2 | 1.0 | 4.1 | 7.0 | 8.1 | 6.8 | 3.5 |
| 129.2 to 131.8 | 0.6 | 2.8 | 4.8 | 6.0 | 4.8 | 2.5 |
| 131.8 to 134.4 | 0.7 | 2.9 | 5.9 | 6.2 | 5.6 | 2.8 |
| 134.4 to 137.0 | 0.9 | 4.1 | 7.9 | 8.9 | 7.7 | 3.9 |
| 137.0 to 139.6 | 0.1 | 0.3 | 0.7 | 0.7 | 0.7 | 0.4 |
| 139.6 to 142.2 | 0.1 | 0.4 | 0.7 | 0.9 | 0.8 | 0.4 |
| 142.2 to 144.7 | 0.7 | 2.8 | 5.8 | 6.4 | 5.9 | 2.8 |
| 144.7 to 147.3 | 0.9 | 3.6 | 7.1 | 9.3 | 8.1 | 3.5 |
| 147.3 to 149.9 | 0.3 | 1.2 | 2.5 | 3.4 | 2.9 | 1.2 |
| 152.5 to 155.1 | 1.5 | 6.3 | 12.8 | 14.3 | 13.3 | 6.1 |
| 155.1 to 157.7 | 0.3 | 1.6 | 3.0 | 3.2 | 3.1 | 1.5 |
| 157.7 to 160.2 | 1.0 | 3.8 | 7.3 | 8.7 | 7.5 | 3.6 |
| 183.5 to 186.1 | 0.3 | 1.5 | 2.6 | 3.3 | 2.6 | 0.9 |
| 186.1 to 188.7 | 0.3 | 1.9 | 3.3 | 3.5 | 3.7 | 1.0 |
| 188.7 to 191.3 | 0.6 | 3.9 | 7.4 | 9.0 | 7.2 | 2.1 |
| 191.3 to 193.8 | 1.0 | 6.1 | 11.3 | 13.8 | 11.4 | 3.4 |
| 193.8 to 196.4 | 0.5 | 3.1 | 5.8 | 6.9 | 5.2 | 1.5 |
| 196.4 to 199.0 | 0.6 | 3.6 | 7.3 | 7.7 | 6.6 | 2.0 |
| 199.0 to 201.6 | 0.9 | 4.9 | 8.7 | 10.3 | 8.3 | 2.7 |
| 527.3 to 529.8 | 0.1 | 2.0 | 3.5 | 1.6 | 0.3 | 0.3 |

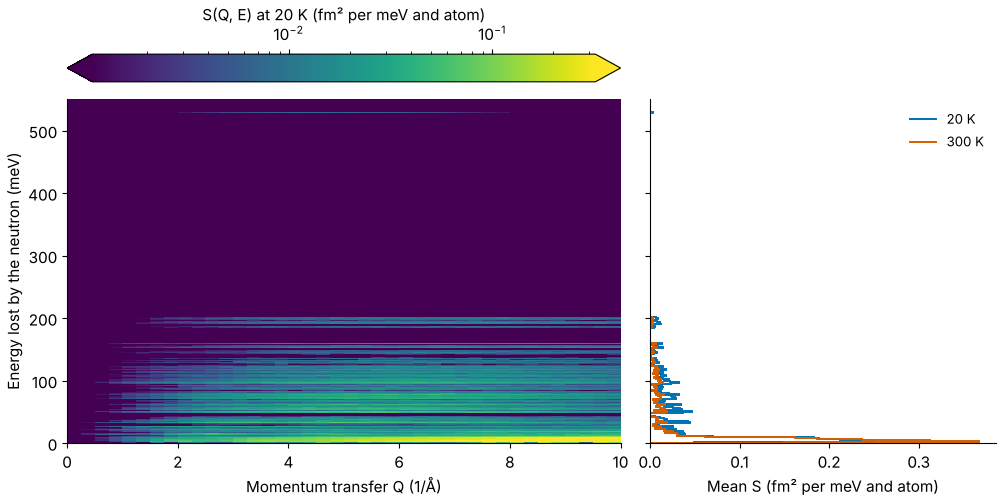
The coherent one-phonon scattering by a powder of F1 at 20 K (left, on a logarithmic scale), and its mean over Q from 2 to 10 1/Å at two temperatures (right). The speckle comes from sampling 100 vectors in each shell of Q.

These are the peaks of the mean spectrum at 20 K. A peak is a bin, 1.29 meV wide, that stands over three combined standard errors above the dip between it and any higher one. The search starts after the first bin that lies wholly above 0.1 THz, and at most the ten highest are listed.

| Energy (meV) | THz | S (fm² per meV and atom) | Standard error of S over ten batches of directions |
| --- | --- | --- | --- |
| 3.2 | 0.78 | 0.2501 | ±0.0033 |
| 13.6 | 3.28 | 0.0391 | ±0.0008 |
| 18.7 | 4.53 | 0.0373 | ±0.0004 |
| 33.0 | 7.97 | 0.0448 | ±0.0005 |
| 35.5 | 8.59 | 0.0439 | ±0.0005 |
| 48.5 | 11.72 | 0.0374 | ±0.0006 |
| 51.0 | 12.34 | 0.0473 | ±0.0005 |
| 53.6 | 12.97 | 0.0362 | ±0.0007 |
| 61.4 | 14.84 | 0.0343 | ±0.0003 |
| 78.2 | 18.90 | 0.0329 | ±0.0008 |

### Limits

As a test, six supercells were drawn from the harmonic phonons' own distribution of displacements, with zero-point motion. This is the rms force that the harmonic constants miss in them, as a share of the whole, at the first of 100, 300 and 600 K where it passes 40%. A large share need not shift an element's mean frequency much.

| T (K) | All atoms of F1 | H | Ca | Rb | Sn |
| --- | --- | --- | --- | --- | --- |
| 100 | 72% | 77% | 37% | 46% | 38% |

The bars cover the sampling alone. Incoherent scattering, absorption, scattering by several phonons and the modes' widths are left out, as is which Q and E an instrument can reach. In F1 72% of the rms force at 100 K isn't harmonic, so its values at that temperature and above are rough. No separate long-range electric term is added to the phonons, so the splitting of longitudinal from transverse optical modes is missing at Γ and rough near it. Ordinary hydrogen scatters mostly incoherently, so a measured spectrum would follow its own motion instead.

## Powder patterns and thermal motion of polymorph F1

DFT here is VASP in r²SCAN+rVV10.

The phonons here are calculated in the learned interatomic potential that was used for the structure search.

A powder pattern is how a laboratory would recognise the phase. The lines' places follow from the cell by Bragg's law, λ = 2d sin θ, and their strengths from the structure factor F = Σ f·exp(−2π² g·U·g)·exp(2πi g·r), summed over the atoms. Here g is the reciprocal vector of length 1/d, r an atom's place, U its tensor of mean square displacements, and f its scattering strength. For X-rays f starts at the atomic number and falls with sin θ/λ, and for neutrons it's a fixed length, which doesn't grow with the atomic number. Both come from standard tables for neutral, natural atoms. The wavelength is set to λ = 1.5406 Å (copper Kα₁) throughout.

Polymorph F1's values are those of ordering F1-1 (P1, 45 atoms) alone. It stands for 100% of the weight at 300 K, which is its own and that of any other orderings that weren't calculated and are assigned to it. It is periodic, so disorder among the sites isn't included.

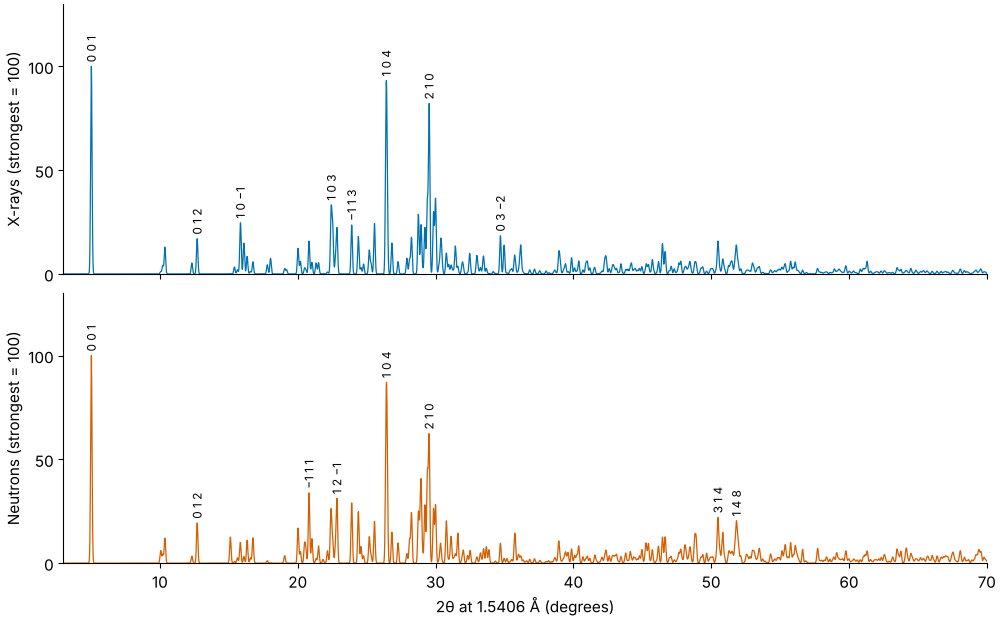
The calculated powder pattern of F1, for X-rays (top) and neutrons (bottom). Lines are given a full width of 0.12°, and some strong peaks are labelled, in the conventional cell of F1, by the reflection that adds the most at their top.

### Polymorph F1

DFT's static cell, in P1, has a = 5.950, b = 9.184 and c = 17.620 Å, with α = 78.0°, β = 89.4° and γ = 72.2°. The thermal strain comes from the learned potential's phonons in twelve strained cells. To first order it is the elastic compliance times Σ E·γ/V, where E is a mode's energy with its zero-point part, γ its Grüneisen tensor and V the volume. At 300 K that gives 1.59%, 1.29% and 2.13% along a, b and c. The cell then has a = 6.045, b = 9.302 and c = 17.997 Å, with α = 78.3°, β = 90.4° and γ = 72.4°, which is 5.2% larger in volume. The fractional coordinates are left as DFT's.

#### Thermal motion

An atom of mass m has U = Σ E·e·e*/(m·ω²), averaged over the mesh's wave vectors and summed over the branches, where E is a mode's energy with its zero-point part and e the atom's part of its eigenvector. These come from the learned potential's harmonic phonons, on a mesh of 12×8×4. A finite mesh misses a little of the longest waves' motion. At 300 K the distinct sites have the following, in Å², with B = 8π²U for the mean.

| Element and Wyckoff letter | x | y | z | Least U | Middle | Greatest | Mean U | B |
| --- | --- | --- | --- | --- | --- | --- | --- | --- |
| H a | 0.0111 | 0.2471 | 0.6412 | 0.0701 | 0.1340 | 0.2518 | 0.1520 | 12.00 |
| H a | 0.1166 | 0.3310 | 0.9217 | 0.0340 | 0.0602 | 0.0826 | 0.0589 | 4.65 |
| H a | 0.3847 | 0.7623 | 0.4268 | 0.0300 | 0.0374 | 0.0658 | 0.0444 | 3.51 |
| H a | 0.7530 | 0.9359 | 0.0578 | 0.0408 | 0.0571 | 0.1208 | 0.0729 | 5.76 |
| H a | 0.4579 | 0.8142 | 0.7269 | 0.0458 | 0.0767 | 0.0991 | 0.0739 | 5.83 |
| H a | 0.5698 | 0.0860 | 0.6458 | 0.0704 | 0.2315 | 0.2401 | 0.1807 | 14.27 |
| H a | 0.0380 | 0.4442 | 0.7497 | 0.0429 | 0.0711 | 0.0849 | 0.0663 | 5.23 |
| H a | 0.3679 | 0.3068 | 0.0434 | 0.0327 | 0.0579 | 0.0679 | 0.0528 | 4.17 |
| H a | 0.7629 | 0.5702 | 0.0282 | 0.0392 | 0.0490 | 0.0717 | 0.0533 | 4.21 |
| H a | 0.3203 | 0.1468 | 0.3355 | 0.0250 | 0.0346 | 0.0869 | 0.0489 | 3.86 |
| H a | 0.1153 | 0.3332 | 0.2005 | 0.0308 | 0.0356 | 0.0410 | 0.0358 | 2.83 |
| H a | 0.7394 | 0.9114 | 0.9157 | 0.0341 | 0.0544 | 0.1250 | 0.0712 | 5.62 |
| H a | 0.6509 | 0.2978 | 0.3787 | 0.0298 | 0.0394 | 0.0652 | 0.0448 | 3.54 |
| H a | 0.0989 | 0.1720 | 0.6627 | 0.0699 | 0.1742 | 0.2791 | 0.1744 | 13.77 |
| H a | 0.9651 | 0.4422 | 0.3273 | 0.0244 | 0.0412 | 0.0870 | 0.0508 | 4.01 |
| H a | 0.6298 | 0.3238 | 0.2104 | 0.0283 | 0.0365 | 0.0507 | 0.0385 | 3.04 |
| H a | 0.2133 | 0.6583 | 0.2197 | 0.0323 | 0.0438 | 0.0735 | 0.0499 | 3.94 |
| H a | 0.7962 | 0.3912 | 0.5216 | 0.0343 | 0.0469 | 0.0557 | 0.0456 | 3.60 |
| H a | 0.5661 | 0.1538 | 0.6640 | 0.0926 | 0.1147 | 0.3126 | 0.1733 | 13.68 |
| H a | 0.3353 | 0.5450 | 0.3704 | 0.0259 | 0.0299 | 0.0888 | 0.0482 | 3.80 |
| H a | 0.6861 | 0.7918 | 0.3089 | 0.0337 | 0.0355 | 0.0464 | 0.0385 | 3.04 |
| H a | 0.2441 | 0.5237 | 0.6273 | 0.0326 | 0.0952 | 0.1133 | 0.0804 | 6.35 |
| H a | 0.0418 | 0.0056 | 0.2324 | 0.0304 | 0.0410 | 0.0670 | 0.0462 | 3.64 |
| H a | 0.5066 | 0.9984 | 0.5240 | 0.0317 | 0.0506 | 0.0629 | 0.0484 | 3.82 |
| H a | 0.8822 | 0.7027 | 0.4453 | 0.0324 | 0.0355 | 0.0442 | 0.0374 | 2.95 |
| H a | 0.9096 | 0.9909 | 0.3792 | 0.0277 | 0.0352 | 0.0579 | 0.0403 | 3.18 |
| H a | 0.1943 | 0.7681 | 0.8402 | 0.0417 | 0.1009 | 0.1188 | 0.0871 | 6.88 |
| Ca a | 0.5756 | 0.9381 | 0.4083 | 0.0147 | 0.0191 | 0.0254 | 0.0197 | 1.56 |
| Ca a | 0.9371 | 0.2073 | 0.2973 | 0.0142 | 0.0155 | 0.0214 | 0.0170 | 1.35 |
| Ca a | 0.3305 | 0.4006 | 0.2857 | 0.0142 | 0.0150 | 0.0225 | 0.0172 | 1.36 |
| Ca a | 0.0930 | 0.7789 | 0.3299 | 0.0140 | 0.0201 | 0.0237 | 0.0193 | 1.52 |
| Ca a | 0.6895 | 0.5468 | 0.4029 | 0.0158 | 0.0198 | 0.0206 | 0.0187 | 1.48 |
| Rb a | 0.9524 | 0.1443 | 0.8286 | 0.0327 | 0.0403 | 0.0654 | 0.0461 | 3.64 |
| Rb a | 0.2073 | 0.6496 | 0.0354 | 0.0299 | 0.0444 | 0.0990 | 0.0578 | 4.56 |
| Rb a | 0.9121 | 0.2487 | 0.0731 | 0.0255 | 0.0326 | 0.0376 | 0.0319 | 2.52 |
| Rb a | 0.4926 | 0.0618 | 0.1830 | 0.0208 | 0.0242 | 0.0381 | 0.0277 | 2.18 |
| Rb a | 0.7290 | 0.6301 | 0.1742 | 0.0234 | 0.0259 | 0.0388 | 0.0293 | 2.32 |
| Rb a | 0.7424 | 0.6244 | 0.8660 | 0.0281 | 0.0342 | 0.0470 | 0.0364 | 2.88 |
| Rb a | 0.3133 | 0.3523 | 0.5134 | 0.0270 | 0.0455 | 0.0619 | 0.0448 | 3.54 |
| Rb a | 0.9806 | 0.0429 | 0.5324 | 0.0283 | 0.0446 | 0.0727 | 0.0486 | 3.83 |
| Rb a | 0.7157 | 0.6500 | 0.6099 | 0.0269 | 0.0383 | 0.0560 | 0.0404 | 3.19 |
| Sn a | 0.4246 | 0.3039 | 0.9413 | 0.0237 | 0.0263 | 0.0327 | 0.0276 | 2.18 |
| Sn a | 0.5218 | 0.9616 | 0.9850 | 0.0260 | 0.0305 | 0.0420 | 0.0328 | 2.59 |
| Sn a | 0.3294 | 0.4616 | 0.7318 | 0.0271 | 0.0365 | 0.0423 | 0.0353 | 2.79 |
| Sn a | 0.1655 | 0.7958 | 0.7356 | 0.0277 | 0.0472 | 0.0515 | 0.0421 | 3.33 |

| T (K) | Mean U of H | Mean U of Ca | Mean U of Rb | Mean U of Sn |
| --- | --- | --- | --- | --- |
| 0 | 0.0320 | 0.0032 | 0.0038 | 0.0029 |
| 100 | 0.0400 | 0.0069 | 0.0139 | 0.0118 |
| 200 | 0.0543 | 0.0125 | 0.0270 | 0.0231 |
| 300 | 0.0709 | 0.0184 | 0.0403 | 0.0345 |
| 400 | 0.0888 | 0.0243 | 0.0537 | 0.0459 |
| 600 | 0.1262 | 0.0363 | 0.0804 | 0.0688 |
| 900 | 0.1842 | 0.0543 | 0.1206 | 0.1031 |

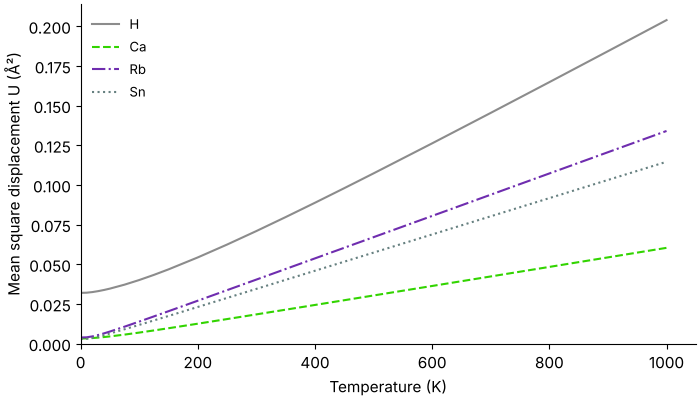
The harmonic mean square displacement along one direction in F1, averaged over directions and over each element's atoms. What remains at 0 K is zero-point motion.

#### The strongest X-ray line, worked through

For 0 0 1, d = 17.5749 Å, so 2θ = 5.02° and sin θ/λ = 0.0284 per Å. Each element's sum is over its atoms in the calculated cell of 45, and holds their phases and thermal factors.

| Element | f (electrons) | Sum, real part | Imaginary part |
| --- | --- | --- | --- |
| H | 0.99 | −4.366 | 2.186 |
| Ca | 19.68 | −2.651 | 3.920 |
| Rb | 36.63 | 1.129 | −0.083 |
| Sn | 49.64 | 1.720 | −2.438 |

Adding f times each sum gives |F| = 83.3 electrons. The line's strength is |F|² times the number of equivalent reflections, 2, times the Lorentz and polarisation factor (1 + cos²2θ)/(sin²θ·cos θ) = 1038.1. Neutrons have the same form without the factor 1 + cos²2θ.

#### Lines

From 2θ = 3.1° to 70°, 380 distinct reflections reach 1% of the strongest for X-rays or for neutrons. These are the 150 strongest. Reflections that overlap are listed apart.

| h k l | d (Å) | 2θ (°) | Equivalents | X-ray F (electrons) | X-ray strength (strongest = 100) | Neutron F (fm) | Neutron strength (strongest = 100) |
| --- | --- | --- | --- | --- | --- | --- | --- |
| 0 0 1 | 17.5749 | 5.02 | 2 | 83.3 | 100.0 | 23.2 | 100.0 |
| 0 0 2 | 8.7874 | 10.06 | 2 | 17.9 | 1.1 | 11.4 | 6.0 |
| 0 1 0 | 8.6600 | 10.21 | 2 | 33.8 | 4.0 | 9.7 | 4.3 |
| 0 1 1 | 8.5296 | 10.36 | 2 | 61.9 | 12.9 | 16.6 | 12.0 |
| 0 1 −1 | 7.1799 | 12.32 | 2 | 47.2 | 5.3 | 10.4 | 3.4 |
| 0 1 2 | 6.9621 | 12.70 | 2 | 87.3 | 17.0 | 25.8 | 19.4 |
| 0 0 3 | 5.8583 | 15.11 | 2 | 10.8 | 0.2 | 24.6 | 12.5 |
| 1 0 0 | 5.7467 | 15.41 | 2 | 47.4 | 3.4 | 6.4 | 0.8 |
| 0 1 −2 | 5.5956 | 15.83 | 2 | 67.0 | 6.4 | 20.1 | 7.7 |
| 1 0 −1 | 5.5854 | 15.85 | 2 | 115.9 | 19.0 | 11.9 | 2.6 |
| 1 1 1 | 5.5029 | 16.09 | 2 | 103.8 | 14.8 | 13.2 | 3.2 |
| 0 1 3 | 5.4239 | 16.33 | 2 | 79.4 | 8.4 | 24.9 | 11.0 |
| 1 1 −1 | 5.2889 | 16.75 | 2 | 68.0 | 5.9 | 26.8 | 12.1 |
| 1 0 −2 | 4.9811 | 17.79 | 2 | 62.9 | 4.4 | 8.7 | 1.2 |
| 1 1 2 | 4.9164 | 18.03 | 2 | 82.9 | 7.5 | 3.3 | 0.2 |
| 1 0 2 | 4.6546 | 19.05 | 2 | 51.6 | 2.6 | 16.6 | 3.6 |
| 0 2 1 | 4.4315 | 20.02 | 2 | 92.5 | 7.5 | 28.6 | 9.7 |
| 0 1 −3 | 4.4301 | 20.03 | 2 | 74.3 | 4.9 | 24.5 | 7.2 |
| 0 0 4 | 4.3937 | 20.19 | 2 | 83.7 | 6.0 | 21.7 | 5.5 |
| 0 2 0 | 4.3300 | 20.49 | 2 | 55.8 | 2.6 | 27.8 | 8.8 |
| 0 1 4 | 4.3102 | 20.59 | 2 | 45.4 | 1.7 | 23.6 | 6.3 |
| −1 1 1 | 4.2629 | 20.82 | 2 | 127.9 | 13.3 | 53.0 | 31.0 |
| 1 −1 0 | 4.2228 | 21.02 | 2 | 70.5 | 3.9 | 26.0 | 7.4 |
| 1 1 3 | 4.2184 | 21.04 | 2 | 47.2 | 1.8 | 20.8 | 4.7 |
| 1 2 1 | 4.1619 | 21.33 | 2 | 83.0 | 5.3 | 14.6 | 2.2 |
| 1 2 0 | 4.1279 | 21.51 | 2 | 84.8 | 5.4 | 28.3 | 8.3 |
| 0 2 −1 | 4.0087 | 22.16 | 2 | 36.2 | 0.9 | 24.7 | 6.0 |
| 1 −1 1 | 3.9650 | 22.40 | 2 | 128.8 | 11.5 | 39.5 | 15.0 |
| 1 0 3 | 3.9588 | 22.44 | 2 | 175.1 | 21.3 | 34.8 | 11.6 |
| 1 1 −3 | 3.9412 | 22.54 | 2 | 176.9 | 21.5 | 32.9 | 10.3 |
| 0 2 3 | 3.9069 | 22.74 | 2 | 102.3 | 7.0 | 29.7 | 8.2 |
| 1 2 −1 | 3.8892 | 22.85 | 2 | 179.4 | 21.5 | 57.1 | 30.2 |
| −1 1 3 | 3.7178 | 23.92 | 2 | 197.2 | 23.6 | 58.6 | 29.0 |
| 1 2 3 | 3.6453 | 24.40 | 2 | 176.0 | 18.0 | 55.2 | 24.8 |
| 0 1 −4 | 3.6169 | 24.59 | 2 | 68.6 | 2.7 | 30.4 | 7.4 |
| 0 1 5 | 3.5325 | 25.19 | 2 | 138.5 | 10.4 | 40.3 | 12.4 |
| 0 0 5 | 3.5150 | 25.32 | 2 | 96.3 | 5.0 | 22.5 | 3.8 |
| 0 2 4 | 3.4811 | 25.57 | 2 | 214.9 | 24.3 | 52.0 | 20.1 |
| 1 0 4 | 3.3723 | 26.41 | 2 | 379.3 | 70.9 | 91.7 | 58.8 |
| 1 1 −4 | 3.3633 | 26.48 | 2 | 306.5 | 46.0 | 87.0 | 52.6 |
| −1 1 4 | 3.3201 | 26.83 | 2 | 177.0 | 14.9 | 46.9 | 14.9 |
| 1 2 4 | 3.2664 | 27.28 | 2 | 113.5 | 5.9 | 38.6 | 9.8 |
| 1 −1 3 | 3.1930 | 27.92 | 2 | 131.6 | 7.6 | 27.2 | 4.7 |
| 0 2 −3 | 3.1713 | 28.12 | 2 | 126.2 | 6.9 | 42.3 | 11.1 |
| 1 2 −3 | 3.1561 | 28.25 | 2 | 202.5 | 17.5 | 62.6 | 24.1 |
| 1 0 −5 | 3.1023 | 28.75 | 2 | 263.9 | 28.6 | 63.0 | 23.6 |
| −1 2 1 | 3.0909 | 28.86 | 2 | 42.7 | 0.7 | 46.3 | 12.6 |
| 1 1 5 | 3.0821 | 28.95 | 2 | 239.5 | 23.2 | 78.9 | 36.6 |
| 0 2 5 | 3.0714 | 29.05 | 2 | 81.5 | 2.7 | 29.7 | 5.2 |
| −1 2 2 | 3.0533 | 29.23 | 2 | 237.1 | 22.3 | 69.7 | 28.0 |
| 0 1 −5 | 3.0372 | 29.38 | 2 | 86.9 | 3.0 | 30.2 | 5.2 |
| 1 −2 0 | 3.0352 | 29.40 | 2 | 279.3 | 30.6 | 78.3 | 35.0 |
| 1 3 1 | 3.0274 | 29.48 | 2 | 61.4 | 1.5 | 41.7 | 9.9 |
| 2 1 0 | 3.0217 | 29.54 | 2 | 454.9 | 80.3 | 98.8 | 55.2 |
| 1 3 2 | 2.9906 | 29.85 | 2 | 277.9 | 29.3 | 68.4 | 26.0 |
| 2 1 1 | 2.9766 | 30.00 | 2 | 110.1 | 4.6 | 18.8 | 1.9 |
| 1 3 0 | 2.9763 | 30.00 | 2 | 245.5 | 22.6 | 57.7 | 18.3 |
| 0 1 6 | 2.9758 | 30.00 | 2 | 135.6 | 6.9 | 37.2 | 7.6 |
| 0 3 1 | 2.9519 | 30.25 | 2 | 105.8 | 4.1 | 16.0 | 1.4 |
| −1 1 5 | 2.9416 | 30.36 | 2 | 157.5 | 9.1 | 41.3 | 9.1 |
| 0 3 2 | 2.9361 | 30.42 | 2 | 170.1 | 10.5 | 10.6 | 0.6 |
| 1 0 5 | 2.9045 | 30.76 | 2 | 33.3 | 0.4 | 24.3 | 3.1 |
| 1 2 5 | 2.9028 | 30.78 | 2 | 142.4 | 7.2 | 44.1 | 10.2 |
| 1 1 −5 | 2.9000 | 30.81 | 2 | 77.2 | 2.1 | 38.9 | 7.9 |
| 0 3 0 | 2.8867 | 30.95 | 2 | 113.7 | 4.5 | 17.1 | 1.5 |
| 1 3 3 | 2.8751 | 31.08 | 2 | 42.7 | 0.6 | 27.4 | 3.9 |
| 2 0 −1 | 2.8697 | 31.14 | 2 | 99.0 | 3.4 | 44.4 | 10.1 |
| 0 3 3 | 2.8432 | 31.44 | 2 | 197.1 | 13.2 | 28.7 | 4.1 |
| 1 −1 4 | 2.8280 | 31.61 | 2 | 80.1 | 2.1 | 37.7 | 7.1 |
| 2 2 1 | 2.8272 | 31.62 | 2 | 64.2 | 1.4 | 37.4 | 6.9 |
| 0 2 −4 | 2.7978 | 31.96 | 2 | 112.7 | 4.2 | 19.3 | 1.8 |
| 2 0 −2 | 2.7927 | 32.02 | 2 | 68.6 | 1.5 | 32.7 | 5.2 |
| 2 2 −1 | 2.7675 | 32.32 | 2 | 39.4 | 0.5 | 27.7 | 3.7 |
| 0 3 −1 | 2.7553 | 32.47 | 2 | 149.1 | 7.0 | 12.2 | 0.7 |
| 2 2 2 | 2.7515 | 32.52 | 2 | 71.2 | 1.6 | 34.1 | 5.5 |
| 0 2 6 | 2.7120 | 33.00 | 2 | 137.6 | 5.8 | 20.9 | 2.0 |
| 1 3 −2 | 2.6738 | 33.49 | 2 | 123.5 | 4.5 | 19.9 | 1.8 |
| 2 0 2 | 2.6733 | 33.49 | 2 | 81.0 | 1.9 | 32.1 | 4.6 |
| 2 0 −3 | 2.6586 | 33.68 | 2 | 96.5 | 2.7 | 42.3 | 7.9 |
| 2 2 −2 | 2.6444 | 33.87 | 2 | 30.8 | 0.3 | 38.3 | 6.4 |
| 0 3 −2 | 2.5827 | 34.71 | 2 | 257.2 | 18.1 | 44.7 | 8.4 |
| 0 1 7 | 2.5634 | 34.98 | 2 | 226.8 | 13.9 | 23.6 | 2.3 |
| 0 3 5 | 2.5114 | 35.72 | 2 | 147.7 | 5.6 | 13.9 | 0.8 |
| 0 0 7 | 2.5107 | 35.73 | 2 | 76.1 | 1.5 | 42.7 | 7.2 |
| 2 0 3 | 2.5075 | 35.78 | 2 | 26.4 | 0.2 | 32.1 | 4.1 |
| 0 2 −5 | 2.4804 | 36.19 | 2 | 222.7 | 12.4 | 28.3 | 3.1 |
| 1 4 2 | 2.3123 | 38.92 | 2 | 34.4 | 0.3 | 35.3 | 4.2 |
| 2 0 −5 | 2.3098 | 38.96 | 2 | 139.9 | 4.2 | 25.0 | 2.1 |
| −2 1 4 | 2.3053 | 39.04 | 2 | 142.5 | 4.3 | 15.5 | 0.8 |
| 1 4 3 | 2.2741 | 39.60 | 2 | 49.0 | 0.5 | 33.1 | 3.6 |
| 2 3 4 | 2.2592 | 39.87 | 2 | 197.0 | 7.8 | 45.9 | 6.8 |
| 0 1 8 | 2.2478 | 40.08 | 2 | 120.7 | 2.9 | 32.2 | 3.3 |
| 1 −3 1 | 2.2312 | 40.39 | 2 | 175.1 | 6.0 | 49.4 | 7.8 |
| 1 4 −1 | 2.1988 | 41.02 | 2 | 169.9 | 5.5 | 31.8 | 3.1 |
| 2 3 −3 | 2.1712 | 41.56 | 2 | 106.7 | 2.1 | 35.1 | 3.7 |
| 1 3 7 | 2.1204 | 42.60 | 2 | 121.9 | 2.6 | 34.9 | 3.5 |
| 2 4 2 | 2.0809 | 43.45 | 2 | 171.2 | 4.9 | 33.8 | 3.2 |
| 2 −1 4 | 2.0664 | 43.77 | 2 | 65.8 | 0.7 | 35.5 | 3.5 |
| 0 4 5 | 2.0509 | 44.12 | 2 | 129.3 | 2.7 | 43.9 | 5.2 |
| 2 4 3 | 2.0466 | 44.22 | 2 | 172.7 | 4.8 | 27.0 | 2.0 |
| 1 −1 7 | 2.0213 | 44.80 | 2 | 91.4 | 1.3 | 35.2 | 3.3 |
| 2 3 6 | 2.0017 | 45.26 | 2 | 129.6 | 2.6 | 41.6 | 4.5 |
| 0 2 −7 | 1.9938 | 45.45 | 2 | 153.1 | 3.5 | 51.6 | 6.9 |
| 2 −2 2 | 1.9825 | 45.73 | 2 | 212.7 | 6.7 | 50.0 | 6.4 |
| −1 2 8 | 1.9656 | 46.14 | 2 | 102.7 | 1.5 | 35.1 | 3.1 |
| 2 0 −7 | 1.9639 | 46.19 | 2 | 163.3 | 3.9 | 41.4 | 4.3 |
| 0 0 9 | 1.9528 | 46.47 | 2 | 250.1 | 8.9 | 57.6 | 8.2 |
| −2 2 5 | 1.9523 | 46.48 | 2 | 155.1 | 3.4 | 36.9 | 3.4 |
| 2 2 7 | 1.9457 | 46.64 | 2 | 186.8 | 5.0 | 48.6 | 5.8 |
| 2 4 −2 | 1.9446 | 46.67 | 2 | 186.6 | 4.9 | 28.7 | 2.0 |
| 0 2 9 | 1.9437 | 46.70 | 2 | 68.2 | 0.7 | 41.2 | 4.2 |
| 2 −1 5 | 1.9277 | 47.10 | 2 | 153.7 | 3.3 | 24.5 | 1.5 |
| 2 3 −5 | 1.9068 | 47.65 | 2 | 193.2 | 5.0 | 45.4 | 4.9 |
| 3 0 1 | 1.8893 | 48.12 | 2 | 89.4 | 1.1 | 39.6 | 3.7 |
| 0 3 −6 | 1.8652 | 48.78 | 2 | 98.0 | 1.2 | 44.5 | 4.5 |
| 3 3 −1 | 1.8645 | 48.81 | 2 | 163.3 | 3.4 | 53.6 | 6.6 |
| 3 0 −3 | 1.8618 | 48.88 | 2 | 138.4 | 2.4 | 52.9 | 6.4 |
| 1 5 2 | 1.8604 | 48.92 | 2 | 109.8 | 1.5 | 45.6 | 4.7 |
| −1 4 4 | 1.8436 | 49.39 | 2 | 147.5 | 2.7 | 37.5 | 3.2 |
| 3 3 3 | 1.8343 | 49.66 | 2 | 96.4 | 1.1 | 42.2 | 4.0 |
| 3 1 4 | 1.8062 | 50.49 | 2 | 282.0 | 9.4 | 72.8 | 11.5 |
| −1 2 9 | 1.8056 | 50.51 | 2 | 157.4 | 2.9 | 48.9 | 5.2 |
| 3 0 −4 | 1.8055 | 50.51 | 2 | 158.8 | 3.0 | 39.8 | 3.4 |
| 3 2 −4 | 1.8021 | 50.61 | 2 | 146.2 | 2.5 | 51.5 | 5.7 |
| 2 −2 4 | 1.7948 | 50.83 | 2 | 144.9 | 2.5 | 55.2 | 6.5 |
| −2 3 3 | 1.7936 | 50.87 | 2 | 128.9 | 1.9 | 39.9 | 3.4 |
| −1 3 8 | 1.7808 | 51.26 | 2 | 171.9 | 3.4 | 36.1 | 2.7 |
| 1 −2 7 | 1.7761 | 51.41 | 2 | 189.2 | 4.1 | 35.8 | 2.7 |
| 0 5 2 | 1.7732 | 51.50 | 2 | 175.4 | 3.5 | 36.5 | 2.8 |
| 1 3 −7 | 1.7660 | 51.72 | 2 | 184.6 | 3.8 | 52.1 | 5.6 |
| 3 1 −5 | 1.7634 | 51.80 | 2 | 172.3 | 3.3 | 45.3 | 4.2 |
| 3 3 −3 | 1.7630 | 51.82 | 2 | 183.7 | 3.8 | 44.9 | 4.2 |
| −2 3 4 | 1.7620 | 51.85 | 2 | 127.3 | 1.8 | 43.1 | 3.8 |
| 1 4 8 | 1.7617 | 51.86 | 2 | 172.5 | 3.3 | 46.6 | 4.5 |
| −2 2 7 | 1.7598 | 51.92 | 2 | 48.3 | 0.3 | 39.6 | 3.2 |
| 3 −1 0 | 1.7588 | 51.95 | 2 | 196.7 | 4.3 | 46.3 | 4.4 |
| 1 4 −5 | 1.7570 | 52.00 | 2 | 102.8 | 1.2 | 42.0 | 3.6 |
| 3 4 2 | 1.7267 | 52.99 | 2 | 197.9 | 4.2 | 49.1 | 4.8 |
| 1 1 10 | 1.7118 | 53.49 | 2 | 148.6 | 2.3 | 41.4 | 3.4 |
| 2 3 −7 | 1.6578 | 55.37 | 2 | 147.4 | 2.1 | 44.8 | 3.7 |
| −2 3 6 | 1.6574 | 55.39 | 2 | 108.3 | 1.1 | 44.2 | 3.6 |
| 1 1 −10 | 1.6472 | 55.76 | 2 | 162.2 | 2.5 | 54.4 | 5.4 |
| 2 1 9 | 1.6381 | 56.10 | 2 | 229.8 | 4.9 | 64.2 | 7.5 |
| 2 −3 3 | 1.6238 | 56.64 | 2 | 107.3 | 1.1 | 49.2 | 4.3 |
| 2 5 −3 | 1.5960 | 57.72 | 2 | 134.0 | 1.6 | 54.9 | 5.3 |
| 2 5 7 | 1.5617 | 59.11 | 2 | 105.5 | 0.9 | 49.3 | 4.1 |
| 2 6 2 | 1.5137 | 61.18 | 2 | 154.4 | 1.8 | 45.5 | 3.3 |
| 4 2 0 | 1.5108 | 61.31 | 2 | 228.0 | 4.0 | 45.6 | 3.3 |
| 0 6 1 | 1.4644 | 63.47 | 2 | 168.6 | 2.0 | 54.6 | 4.5 |
| 1 −5 2 | 1.4585 | 63.76 | 2 | 156.1 | 1.7 | 54.6 | 4.5 |

### Limits

As a test, six supercells were drawn from the harmonic phonons' own distribution of displacements, with zero-point motion. This is the rms force that the harmonic constants miss in them, as a share of the whole, at the first of 100, 300 and 600 K where it passes 40%. A large share need not shift an element's mean frequency much.

| T (K) | All atoms of F1 | H | Ca | Rb | Sn |
| --- | --- | --- | --- | --- | --- |
| 100 | 72% | 77% | 37% | 46% | 38% |

Texture, absorption, anomalous scattering and diffuse scattering are left out. Each ordering is periodic, so lines that come only from its order would be weaker, broader or absent in a disordered sample. In F1 72% of the rms force at 100 K isn't harmonic, so its values at that temperature and above are rough. No separate long-range electric term is added to the phonons, so the splitting of longitudinal from transverse optical modes is missing at Γ and rough near it. Ordinary hydrogen gives neutrons a large incoherent background, and the deuteride's strengths would differ.

## Local structure and the atoms' vibrations of polymorph F1

The phonons here are calculated in the learned interatomic potential that was used for the structure search.

Total scattering and X-ray absorption fine structure see distances between atoms, blurred by vibration. Neighbours tend to move together, so the blur is less than their separate motions would give. For two atoms joined by the unit vector d, the mean square relative displacement is σ² = d·U₁·d + d·U₂·d − 2⟨(d·u₁)(d·u₂)⟩, where U is an atom's own mean square displacement and the last term is summed over all the phonons with their phases.

Polymorph F1's values are those of ordering F1-1 (P1, 45 atoms) alone. It stands for 100% of the weight at 300 K, which is its own and that of any other orderings that weren't calculated and are assigned to it. It is periodic, so disorder among the sites isn't included.

### Polymorph F1

The phonons are the learned potential's, from a supercell of 360 atoms and a mesh of 12×8×4 wave vectors. Distances are those of its static structure, with no thermal expansion.

#### Near contacts

Each row is a set of contacts that symmetry makes equal, in the first shell of its two elements. Two elements are listed if their shortest distance is within 1.25 times the larger of their nearest-neighbour distances. A shell ends at the widest gap in their distances that begins within 1.35 times the shortest. σ² is in Å². The last column is the share of the two atoms' separate motion at 300 K that their moving together removes.

| Pair | Length (Å) | In the primitive cell | σ² at 20 K | σ² at 100 K | σ² at 200 K | σ² at 300 K | σ² at 450 K | σ² at 600 K | Correlation |
| --- | --- | --- | --- | --- | --- | --- | --- | --- | --- |
| H–H | 0.750 | 1 | 0.0078 | 0.0078 | 0.0078 | 0.0078 | 0.0078 | 0.0078 | 98% |
| H–H | 0.750 | 1 | 0.0078 | 0.0078 | 0.0078 | 0.0078 | 0.0078 | 0.0078 | 97% |
| Ca–H | 2.165 | 1 | 0.0157 | 0.0159 | 0.0165 | 0.0174 | 0.0192 | 0.0216 | 59% |
| Ca–H | 2.197 | 1 | 0.0168 | 0.0170 | 0.0174 | 0.0182 | 0.0200 | 0.0226 | 70% |
| Ca–H | 2.198 | 1 | 0.0148 | 0.0151 | 0.0156 | 0.0164 | 0.0180 | 0.0201 | 62% |
| Ca–H | 2.199 | 1 | 0.0181 | 0.0185 | 0.0196 | 0.0211 | 0.0243 | 0.0283 | 65% |
| Ca–H | 2.199 | 1 | 0.0167 | 0.0170 | 0.0177 | 0.0187 | 0.0210 | 0.0239 | 62% |
| Ca–H | 2.208 | 1 | 0.0150 | 0.0153 | 0.0159 | 0.0168 | 0.0186 | 0.0210 | 61% |
| Ca–H | 2.216 | 1 | 0.0177 | 0.0178 | 0.0182 | 0.0191 | 0.0212 | 0.0242 | 69% |
| Ca–H | 2.222 | 1 | 0.0176 | 0.0177 | 0.0179 | 0.0185 | 0.0201 | 0.0225 | 63% |
| Ca–H | 2.226 | 1 | 0.0158 | 0.0160 | 0.0167 | 0.0177 | 0.0198 | 0.0225 | 59% |
| Ca–H | 2.232 | 1 | 0.0177 | 0.0179 | 0.0183 | 0.0190 | 0.0209 | 0.0236 | 60% |
| Ca–H | 2.234 | 1 | 0.0185 | 0.0186 | 0.0190 | 0.0197 | 0.0218 | 0.0248 | 61% |
| Ca–H | 2.246 | 1 | 0.0172 | 0.0174 | 0.0179 | 0.0189 | 0.0211 | 0.0240 | 57% |
| Ca–H | 2.246 | 1 | 0.0186 | 0.0188 | 0.0192 | 0.0200 | 0.0221 | 0.0252 | 63% |
| Ca–H | 2.252 | 1 | 0.0174 | 0.0176 | 0.0183 | 0.0194 | 0.0219 | 0.0250 | 61% |
| Ca–H | 2.266 | 1 | 0.0190 | 0.0192 | 0.0200 | 0.0212 | 0.0241 | 0.0279 | 56% |
| Ca–H | 2.277 | 1 | 0.0189 | 0.0191 | 0.0197 | 0.0206 | 0.0231 | 0.0264 | 57% |
| Ca–H | 2.279 | 1 | 0.0198 | 0.0201 | 0.0210 | 0.0224 | 0.0257 | 0.0299 | 55% |
| Ca–H | 2.293 | 1 | 0.0210 | 0.0212 | 0.0218 | 0.0231 | 0.0263 | 0.0306 | 59% |
| Ca–H | 2.295 | 1 | 0.0200 | 0.0202 | 0.0207 | 0.0217 | 0.0245 | 0.0283 | 55% |
| Ca–H | 2.300 | 1 | 0.0202 | 0.0203 | 0.0208 | 0.0219 | 0.0247 | 0.0286 | 57% |
| Ca–H | 2.315 | 1 | 0.0210 | 0.0212 | 0.0219 | 0.0233 | 0.0267 | 0.0311 | 58% |
| Ca–H | 2.329 | 1 | 0.0196 | 0.0200 | 0.0211 | 0.0229 | 0.0265 | 0.0311 | 53% |
| Ca–H | 2.333 | 1 | 0.0219 | 0.0223 | 0.0233 | 0.0250 | 0.0291 | 0.0343 | 51% |
| Ca–H | 2.342 | 1 | 0.0228 | 0.0233 | 0.0246 | 0.0268 | 0.0317 | 0.0377 | 49% |
| Ca–H | 2.345 | 1 | 0.0222 | 0.0225 | 0.0235 | 0.0254 | 0.0297 | 0.0351 | 56% |
| Ca–H | 2.348 | 1 | 0.0237 | 0.0243 | 0.0259 | 0.0285 | 0.0342 | 0.0410 | 51% |
| Ca–H | 2.370 | 1 | 0.0237 | 0.0244 | 0.0262 | 0.0292 | 0.0352 | 0.0424 | 47% |
| Ca–H | 2.375 | 1 | 0.0253 | 0.0265 | 0.0295 | 0.0340 | 0.0425 | 0.0522 | 47% |
| Ca–H | 2.397 | 1 | 0.0257 | 0.0261 | 0.0278 | 0.0309 | 0.0375 | 0.0453 | 50% |
| Ca–H | 2.399 | 1 | 0.0231 | 0.0235 | 0.0248 | 0.0271 | 0.0320 | 0.0381 | 46% |
| Ca–H | 2.431 | 1 | 0.0266 | 0.0272 | 0.0290 | 0.0324 | 0.0395 | 0.0480 | 50% |
| Ca–H | 2.481 | 1 | 0.0307 | 0.0358 | 0.0452 | 0.0566 | 0.0759 | 0.0965 | 19% |
| Ca–H | 2.488 | 1 | 0.0282 | 0.0294 | 0.0330 | 0.0383 | 0.0484 | 0.0598 | 39% |
| Ca–H | 2.520 | 1 | 0.0272 | 0.0284 | 0.0316 | 0.0364 | 0.0456 | 0.0561 | 39% |
| Rb–H | 2.714 | 1 | 0.0237 | 0.0248 | 0.0269 | 0.0300 | 0.0363 | 0.0438 | 54% |
| Rb–H | 2.719 | 1 | 0.0271 | 0.0282 | 0.0306 | 0.0344 | 0.0425 | 0.0519 | 60% |
| Rb–H | 2.737 | 1 | 0.0231 | 0.0262 | 0.0317 | 0.0385 | 0.0501 | 0.0627 | 62% |
| Rb–H | 2.770 | 1 | 0.0243 | 0.0264 | 0.0300 | 0.0347 | 0.0434 | 0.0532 | 49% |
| Rb–H | 2.777 | 1 | 0.0279 | 0.0296 | 0.0344 | 0.0409 | 0.0526 | 0.0656 | 67% |
| Rb–H | 2.849 | 1 | 0.0273 | 0.0296 | 0.0341 | 0.0402 | 0.0513 | 0.0637 | 34% |
| Rb–H | 2.863 | 1 | 0.0253 | 0.0296 | 0.0373 | 0.0464 | 0.0619 | 0.0783 | 34% |
| Rb–H | 2.868 | 1 | 0.0363 | 0.0400 | 0.0498 | 0.0629 | 0.0851 | 0.1088 | 52% |
| Rb–H | 2.870 | 1 | 0.0342 | 0.0359 | 0.0429 | 0.0529 | 0.0704 | 0.0892 | 36% |
| Rb–H | 2.874 | 1 | 0.0214 | 0.0251 | 0.0312 | 0.0379 | 0.0490 | 0.0610 | 36% |
| Rb–H | 2.874 | 1 | 0.0255 | 0.0275 | 0.0315 | 0.0367 | 0.0464 | 0.0572 | 39% |
| Rb–H | 2.883 | 1 | 0.0312 | 0.0337 | 0.0390 | 0.0465 | 0.0604 | 0.0758 | 41% |
| Rb–H | 2.898 | 1 | 0.0282 | 0.0318 | 0.0387 | 0.0473 | 0.0622 | 0.0783 | 46% |
| Rb–H | 2.901 | 1 | 0.0257 | 0.0307 | 0.0392 | 0.0492 | 0.0660 | 0.0839 | 39% |
| Rb–H | 2.919 | 1 | 0.0355 | 0.0400 | 0.0505 | 0.0642 | 0.0873 | 0.1117 | 38% |
| Rb–H | 2.919 | 1 | 0.0339 | 0.0373 | 0.0453 | 0.0563 | 0.0752 | 0.0956 | 43% |
| Rb–H | 2.919 | 1 | 0.0283 | 0.0317 | 0.0379 | 0.0458 | 0.0598 | 0.0750 | 31% |
| Rb–H | 2.938 | 1 | 0.0284 | 0.0349 | 0.0457 | 0.0582 | 0.0790 | 0.1009 | 40% |
| Rb–H | 2.941 | 1 | 0.0394 | 0.0419 | 0.0490 | 0.0600 | 0.0799 | 0.1016 | 42% |
| Rb–H | 2.943 | 1 | 0.0340 | 0.0370 | 0.0443 | 0.0543 | 0.0721 | 0.0913 | 42% |
| Rb–H | 2.949 | 1 | 0.0379 | 0.0428 | 0.0549 | 0.0704 | 0.0962 | 0.1236 | 51% |
| Rb–H | 2.950 | 1 | 0.0314 | 0.0365 | 0.0459 | 0.0576 | 0.0775 | 0.0987 | 36% |
| Rb–H | 2.968 | 1 | 0.0345 | 0.0386 | 0.0479 | 0.0601 | 0.0809 | 0.1032 | 39% |
| Rb–H | 2.975 | 1 | 0.0422 | 0.0485 | 0.0628 | 0.0811 | 0.1118 | 0.1441 | 26% |
| Rb–H | 2.975 | 1 | 0.0349 | 0.0382 | 0.0454 | 0.0555 | 0.0735 | 0.0931 | 35% |
| Rb–H | 2.979 | 1 | 0.0224 | 0.0275 | 0.0358 | 0.0449 | 0.0595 | 0.0750 | 31% |
| Rb–H | 2.985 | 1 | 0.0339 | 0.0397 | 0.0497 | 0.0623 | 0.0839 | 0.1070 | 41% |
| Rb–H | 2.988 | 1 | 0.0291 | 0.0365 | 0.0487 | 0.0628 | 0.0860 | 0.1104 | 33% |
| Rb–H | 2.993 | 1 | 0.0336 | 0.0382 | 0.0467 | 0.0578 | 0.0771 | 0.0979 | 28% |
| Rb–H | 2.994 | 1 | 0.0333 | 0.0372 | 0.0450 | 0.0552 | 0.0733 | 0.0929 | 31% |
| Rb–H | 2.994 | 1 | 0.0333 | 0.0441 | 0.0605 | 0.0792 | 0.1096 | 0.1414 | 32% |
| Rb–H | 2.997 | 1 | 0.0312 | 0.0401 | 0.0549 | 0.0719 | 0.0995 | 0.1283 | 35% |
| Rb–H | 2.998 | 1 | 0.0345 | 0.0382 | 0.0457 | 0.0561 | 0.0744 | 0.0943 | 33% |
| Rb–H | 2.999 | 1 | 0.0519 | 0.0587 | 0.0784 | 0.1037 | 0.1453 | 0.1887 | 29% |
| Rb–H | 3.005 | 1 | 0.0339 | 0.0390 | 0.0483 | 0.0602 | 0.0807 | 0.1028 | 33% |
| Rb–H | 3.006 | 1 | 0.0246 | 0.0282 | 0.0344 | 0.0416 | 0.0539 | 0.0674 | 30% |
| Rb–H | 3.009 | 1 | 0.0473 | 0.0512 | 0.0643 | 0.0825 | 0.1135 | 0.1463 | 51% |
| Rb–H | 3.012 | 1 | 0.0568 | 0.0632 | 0.0845 | 0.1123 | 0.1580 | 0.2056 | 37% |
| Rb–H | 3.014 | 1 | 0.0480 | 0.0556 | 0.0758 | 0.1005 | 0.1408 | 0.1829 | 33% |
| Rb–H | 3.020 | 1 | 0.0373 | 0.0429 | 0.0556 | 0.0714 | 0.0977 | 0.1256 | 42% |
| Rb–H | 3.024 | 1 | 0.0449 | 0.0510 | 0.0665 | 0.0863 | 0.1195 | 0.1544 | 20% |
| Rb–H | 3.030 | 1 | 0.0293 | 0.0333 | 0.0407 | 0.0498 | 0.0657 | 0.0829 | 28% |
| Rb–H | 3.038 | 1 | 0.0639 | 0.0714 | 0.0986 | 0.1330 | 0.1890 | 0.2470 | 47% |
| Rb–H | 3.038 | 1 | 0.0362 | 0.0425 | 0.0538 | 0.0681 | 0.0924 | 0.1183 | 28% |
| Rb–H | 3.054 | 1 | 0.0538 | 0.0629 | 0.0867 | 0.1160 | 0.1637 | 0.2133 | 28% |
| Rb–H | 3.067 | 1 | 0.0372 | 0.0460 | 0.0611 | 0.0793 | 0.1094 | 0.1410 | 26% |
| Rb–H | 3.080 | 1 | 0.0347 | 0.0432 | 0.0586 | 0.0767 | 0.1062 | 0.1371 | 24% |
| Rb–H | 3.084 | 1 | 0.0410 | 0.0486 | 0.0635 | 0.0822 | 0.1134 | 0.1463 | 25% |
| Rb–H | 3.086 | 1 | 0.0420 | 0.0514 | 0.0692 | 0.0908 | 0.1264 | 0.1637 | 21% |
| Rb–H | 3.105 | 1 | 0.0453 | 0.0559 | 0.0776 | 0.1035 | 0.1455 | 0.1892 | 34% |
| Rb–H | 3.108 | 1 | 0.0384 | 0.0447 | 0.0572 | 0.0729 | 0.0996 | 0.1279 | 25% |
| Rb–H | 3.110 | 1 | 0.0398 | 0.0467 | 0.0599 | 0.0768 | 0.1052 | 0.1353 | 21% |
| Rb–H | 3.119 | 1 | 0.0258 | 0.0342 | 0.0473 | 0.0615 | 0.0841 | 0.1077 | 15% |
| Rb–H | 3.122 | 1 | 0.0653 | 0.0903 | 0.1407 | 0.1971 | 0.2856 | 0.3758 | 18% |
| Rb–H | 3.136 | 1 | 0.0274 | 0.0323 | 0.0410 | 0.0511 | 0.0679 | 0.0860 | 28% |
| Rb–H | 3.142 | 1 | 0.0366 | 0.0426 | 0.0546 | 0.0697 | 0.0951 | 0.1220 | 28% |
| Rb–H | 3.172 | 1 | 0.0438 | 0.0552 | 0.0749 | 0.0987 | 0.1378 | 0.1788 | 12% |
| Rb–H | 3.224 | 1 | 0.0594 | 0.0717 | 0.1035 | 0.1416 | 0.2025 | 0.2652 | 25% |
| Rb–H | 3.240 | 1 | 0.0674 | 0.0856 | 0.1307 | 0.1824 | 0.2638 | 0.3469 | 21% |
| Rb–H | 3.249 | 1 | 0.0371 | 0.0499 | 0.0712 | 0.0952 | 0.1337 | 0.1736 | 11% |
| Rb–H | 3.260 | 1 | 0.0428 | 0.0543 | 0.0747 | 0.0988 | 0.1382 | 0.1794 | 4% |
| Rb–H | 3.271 | 1 | 0.0346 | 0.0566 | 0.0877 | 0.1205 | 0.1717 | 0.2243 | 8% |
| Rb–H | 3.291 | 1 | 0.0499 | 0.0662 | 0.0966 | 0.1317 | 0.1877 | 0.2454 | 12% |
| Rb–H | 3.312 | 1 | 0.0261 | 0.0669 | 0.1213 | 0.1760 | 0.2584 | 0.3412 | −15% |
| Rb–H | 3.331 | 1 | 0.0486 | 0.0682 | 0.0999 | 0.1360 | 0.1937 | 0.2533 | 1% |
| Rb–H | 3.353 | 1 | 0.0492 | 0.0664 | 0.0975 | 0.1331 | 0.1899 | 0.2483 | 13% |
| Rb–H | 3.362 | 1 | 0.0335 | 0.0507 | 0.0762 | 0.1034 | 0.1462 | 0.1904 | −2% |
| Rb–H | 3.397 | 1 | 0.0291 | 0.0477 | 0.0739 | 0.1011 | 0.1434 | 0.1867 | −9% |
| Rb–H | 3.404 | 1 | 0.0530 | 0.0841 | 0.1337 | 0.1877 | 0.2718 | 0.3576 | 0% |
| Rb–H | 3.407 | 1 | 0.0766 | 0.1115 | 0.1811 | 0.2578 | 0.3769 | 0.4978 | 8% |
| Rb–H | 3.450 | 1 | 0.0420 | 0.0659 | 0.1017 | 0.1407 | 0.2018 | 0.2645 | −6% |
| Rb–H | 3.493 | 1 | 0.0415 | 0.0558 | 0.0847 | 0.1175 | 0.1691 | 0.2219 | 12% |
| Sn–H | 1.786 | 1 | 0.0105 | 0.0105 | 0.0105 | 0.0106 | 0.0107 | 0.0111 | 85% |
| Sn–H | 1.791 | 1 | 0.0106 | 0.0106 | 0.0106 | 0.0107 | 0.0108 | 0.0112 | 86% |
| Sn–H | 1.793 | 1 | 0.0106 | 0.0106 | 0.0106 | 0.0107 | 0.0108 | 0.0112 | 90% |
| Sn–H | 1.800 | 1 | 0.0109 | 0.0109 | 0.0109 | 0.0109 | 0.0111 | 0.0115 | 90% |
| Sn–H | 1.801 | 1 | 0.0109 | 0.0109 | 0.0109 | 0.0109 | 0.0111 | 0.0115 | 88% |
| Sn–H | 1.807 | 1 | 0.0110 | 0.0110 | 0.0110 | 0.0111 | 0.0113 | 0.0117 | 88% |
| Sn–H | 1.816 | 1 | 0.0110 | 0.0111 | 0.0111 | 0.0112 | 0.0115 | 0.0120 | 81% |
| Sn–H | 1.825 | 1 | 0.0113 | 0.0114 | 0.0115 | 0.0116 | 0.0119 | 0.0125 | 84% |

Where a shell is narrow, a measurement sees its thermal σ² and the static variance of its lengths added together. By kind, and split at any gap of over 0.2 Å, these are:

| Pair | Contacts in the primitive cell | Mean length (Å) | Static variance (Å²) | Thermal σ² at 20 K (Å²) | At 300 K | Range of lengths (Å) | Range of σ² at 300 K |
| --- | --- | --- | --- | --- | --- | --- | --- |
| H–H | 2 | 0.750 | 0.0000 | 0.0078 | 0.0078 | 0.750 to 0.750 | 0.0078 to 0.0078 |
| Ca–H | 34 | 2.301 | 0.0082 | 0.0205 | 0.0244 | 2.165 to 2.520 | 0.0164 to 0.0566 |
| Rb–H | 72 | 3.049 | 0.0319 | 0.0376 | 0.0828 | 2.714 to 3.493 | 0.0300 to 0.2578 |
| Sn–H | 8 | 1.802 | 0.0002 | 0.0109 | 0.0110 | 1.786 to 1.825 | 0.0106 to 0.0116 |

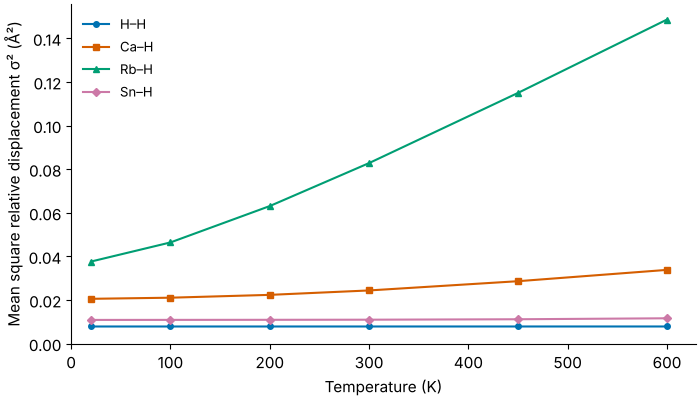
The mean σ² of each kind of near contact in F1. A stiff bond has a small value that rises slowly.

#### Pair distribution

Every pair within 13.5 Å adds a Gaussian of variance σ² at its distance. With ρᵢⱼ(r) the pairs of two elements per Å and per atom, each counted from both of its atoms, ρ the atoms per Å³ and w an element's weight, G(r) = Σ wᵢ·wⱼ·ρᵢⱼ(r)/(⟨w⟩²·r) − 4πr·ρ. Here ρ = 1/19.744. For X-rays w is taken as the atomic number. At 300 K, in 1/Å²:

| r (Å) | X-rays |
| --- | --- |
| 1.20 | −0.76 |
| 1.30 | −0.83 |
| 1.40 | −0.89 |
| 1.50 | −0.95 |
| 1.60 | −0.99 |
| 1.70 | −0.97 |
| 1.80 | −0.97 |
| 1.90 | −1.09 |
| 2.00 | −1.21 |
| 2.10 | −1.24 |
| 2.20 | −1.26 |
| 2.30 | −1.31 |
| 2.40 | −1.39 |
| 2.50 | −1.47 |
| 2.60 | −1.51 |
| 2.70 | −1.50 |
| 2.80 | −0.93 |
| 2.90 | 0.23 |
| 3.00 | −0.68 |
| 3.10 | −1.61 |
| 3.20 | −1.66 |
| 3.30 | −1.37 |
| 3.40 | −0.74 |
| 3.50 | 0.30 |
| 3.60 | 1.73 |
| 3.70 | 3.16 |
| 3.80 | 4.10 |
| 3.90 | 4.18 |
| 4.00 | 3.56 |
| 4.10 | 2.77 |
| 4.20 | 2.09 |
| 4.30 | 1.43 |
| 4.40 | 0.69 |
| 4.50 | −0.09 |
| 4.60 | −0.78 |
| 4.70 | −1.29 |
| 4.80 | −1.61 |
| 4.90 | −1.76 |
| 5.00 | −1.77 |
| 5.10 | −1.70 |
| 5.20 | −1.58 |
| 5.30 | −1.44 |
| 5.40 | −1.29 |
| 5.50 | −1.12 |
| 5.60 | −0.88 |
| 5.70 | −0.53 |
| 5.80 | −0.12 |
| 5.90 | 0.23 |
| 6.00 | 0.42 |
| 6.10 | 0.47 |
| 6.20 | 0.46 |
| 6.30 | 0.44 |
| 6.40 | 0.41 |
| 6.50 | 0.42 |
| 6.60 | 0.49 |
| 6.70 | 0.59 |
| 6.80 | 0.70 |
| 6.90 | 0.85 |
| 7.00 | 1.06 |
| 7.10 | 1.22 |
| 7.20 | 1.21 |
| 7.30 | 1.01 |
| 7.40 | 0.68 |
| 7.50 | 0.36 |
| 7.60 | 0.11 |
| 7.70 | −0.05 |
| 7.80 | −0.17 |
| 7.90 | −0.28 |
| 8.00 | −0.43 |

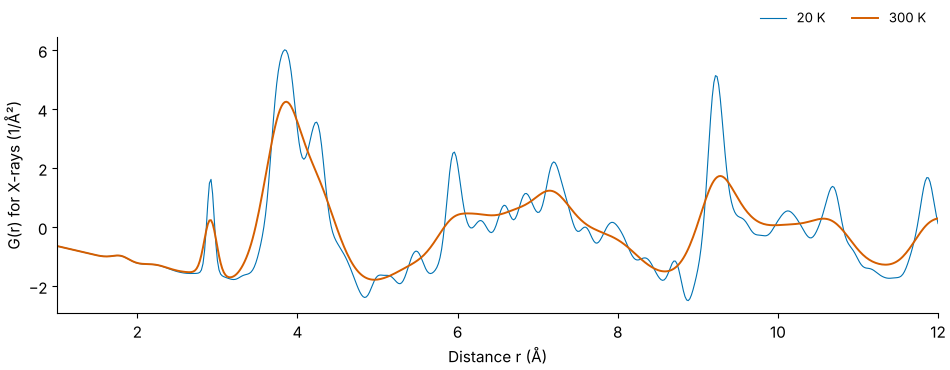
The reduced pair distribution function of F1 at 20 and 300 K, weighted for X-rays. The peaks' widths come from harmonic vibration alone, with no instrument's blur.

#### Kinetic energies and isotopes

An atom's kinetic energy K is half of its share of every mode's energy, and its mean force constant is its mass times its mean square angular frequency. K exceeds the classical 3kT/2 by an amount that, when hot, goes as the force constant over the mass, so among one element's sites the stiffest draws the heavy isotopes most. Modes too soft to count elsewhere are given their classical energy here. For a nominal isotope one unit heavier than the element's mean mass m, whether or not it has one, ln β = (K/kT − 3/2)/(m + 1), to first order in the mass. For the first site below at 300 K that is (105.893/25.852 − 1.5)/(1.01 + 1) = 1292.89×10⁻³. Between two phases at equilibrium the difference of their 1000 ln β is the vibrational part of the fractionation, per thousand. In the heaviest elements the nucleus's size matters more.

| Element | Atoms | Nearest neighbour (Å) | K at 20 K (meV) | K at 300 K | K at 600 K | Force constant (N/m) | 1000 ln β at 300 K | At 600 K |
| --- | --- | --- | --- | --- | --- | --- | --- | --- |
| H | 1 | 0.750 | 91.631 | 105.893 | 134.672 | 186 | 1292.89 | 550.14 |
| H | 1 | 1.791 | 83.844 | 89.711 | 111.296 | 64 | 981.16 | 324.98 |
| H | 1 | 2.197 | 75.825 | 80.445 | 102.621 | 44 | 802.67 | 241.42 |
| H | 1 | 1.807 | 80.062 | 86.919 | 109.214 | 59 | 927.38 | 304.93 |
| H | 1 | 1.793 | 81.692 | 88.482 | 110.600 | 62 | 957.49 | 318.28 |
| H | 1 | 0.750 | 90.004 | 105.180 | 134.370 | 186 | 1279.16 | 547.22 |
| H | 1 | 1.801 | 81.719 | 88.064 | 110.010 | 61 | 949.44 | 312.59 |
| H | 1 | 1.816 | 82.250 | 88.015 | 109.766 | 60 | 948.50 | 310.24 |
| H | 1 | 2.714 | 56.900 | 64.032 | 91.641 | 24 | 486.50 | 135.66 |
| H | 1 | 2.198 | 78.794 | 84.045 | 105.565 | 50 | 872.01 | 269.78 |
| H | 1 | 2.277 | 76.218 | 79.882 | 101.753 | 41 | 791.83 | 233.06 |
| H | 1 | 1.786 | 82.245 | 89.094 | 111.078 | 63 | 969.27 | 322.88 |
| H | 1 | 2.279 | 72.087 | 76.848 | 100.007 | 39 | 733.38 | 216.25 |
| H | 1 | 0.750 | 91.221 | 106.261 | 135.005 | 187 | 1299.97 | 553.34 |
| H | 1 | 2.208 | 77.857 | 83.203 | 105.091 | 49 | 855.79 | 265.21 |
| H | 1 | 2.232 | 76.880 | 81.040 | 102.849 | 44 | 814.12 | 243.62 |
| H | 1 | 2.300 | 63.619 | 69.868 | 95.453 | 30 | 598.91 | 172.38 |
| H | 1 | 2.246 | 63.351 | 69.623 | 95.369 | 30 | 594.19 | 171.57 |
| H | 1 | 0.750 | 90.711 | 105.401 | 134.383 | 186 | 1283.42 | 547.35 |
| H | 1 | 2.165 | 91.112 | 94.267 | 112.380 | 62 | 1068.92 | 335.42 |
| H | 1 | 2.397 | 69.792 | 74.407 | 98.159 | 35 | 686.35 | 198.44 |
| H | 1 | 1.825 | 79.860 | 86.422 | 108.653 | 58 | 917.80 | 299.52 |
| H | 1 | 2.295 | 67.341 | 73.002 | 97.488 | 34 | 659.29 | 191.99 |
| H | 1 | 2.222 | 62.057 | 69.002 | 95.150 | 30 | 582.24 | 169.46 |
| H | 1 | 2.315 | 72.896 | 77.054 | 99.901 | 38 | 737.35 | 215.23 |
| H | 1 | 2.216 | 84.630 | 87.987 | 107.676 | 53 | 947.95 | 290.12 |
| H | 1 | 1.800 | 76.951 | 84.991 | 108.267 | 58 | 890.23 | 295.80 |
| Ca | 1 | 2.197 | 16.178 | 41.989 | 79.301 | 115 | 3.02 | 0.82 |
| Ca | 1 | 2.234 | 17.781 | 42.360 | 79.470 | 125 | 3.37 | 0.90 |
| Ca | 1 | 2.199 | 17.879 | 42.401 | 79.495 | 127 | 3.41 | 0.91 |
| Ca | 1 | 2.165 | 15.946 | 41.695 | 79.103 | 101 | 2.75 | 0.73 |
| Ca | 1 | 2.199 | 16.535 | 41.914 | 79.234 | 110 | 2.95 | 0.79 |
| Rb | 1 | 2.938 | 5.332 | 39.032 | 77.684 | 17 | 0.11 | 0.03 |
| Rb | 1 | 2.941 | 5.405 | 39.052 | 77.694 | 19 | 0.12 | 0.03 |
| Rb | 1 | 2.719 | 6.672 | 39.218 | 77.779 | 30 | 0.20 | 0.05 |
| Rb | 1 | 2.849 | 6.972 | 39.262 | 77.801 | 33 | 0.22 | 0.05 |
| Rb | 1 | 2.714 | 6.855 | 39.242 | 77.792 | 32 | 0.21 | 0.05 |
| Rb | 1 | 2.770 | 6.164 | 39.144 | 77.741 | 25 | 0.16 | 0.04 |
| Rb | 1 | 2.737 | 5.963 | 39.165 | 77.753 | 27 | 0.17 | 0.04 |
| Rb | 1 | 2.898 | 5.588 | 39.091 | 77.715 | 22 | 0.14 | 0.04 |
| Rb | 1 | 2.919 | 5.895 | 39.106 | 77.722 | 23 | 0.15 | 0.04 |
| Sn | 1 | 1.791 | 8.334 | 39.991 | 78.274 | 150 | 0.39 | 0.12 |
| Sn | 1 | 1.786 | 7.463 | 39.949 | 78.263 | 150 | 0.38 | 0.11 |
| Sn | 1 | 1.801 | 7.693 | 39.943 | 78.246 | 144 | 0.38 | 0.11 |
| Sn | 1 | 1.793 | 7.504 | 39.964 | 78.271 | 151 | 0.38 | 0.12 |

### Limits

As a test, six supercells were drawn from the harmonic phonons' own distribution of displacements, with zero-point motion. This is the rms force that the harmonic constants miss in them, as a share of the whole, at the first of 100, 300 and 600 K where it passes 40%. A large share need not shift an element's mean frequency much.

| T (K) | All atoms of F1 | H | Ca | Rb | Sn |
| --- | --- | --- | --- | --- | --- |
| 100 | 72% | 77% | 37% | 46% | 38% |

The motion is harmonic, so the peaks are symmetric. These values have no error bar of their own. In F1 72% of the rms force at 100 K isn't harmonic, so its values at that temperature and above are rough. No separate long-range electric term is added to the phonons, so the splitting of longitudinal from transverse optical modes is missing at Γ and rough near it. The Rb–H shell has no clear end, as the next distance after 3.493 Å is 3.608 Å. No G(r) is given for neutrons, since the mean scattering length that divides it is near zero or isn't tabulated. Hydrogen's ln β is rough, since it is first order in a mass that doubles.

## Carrier masses of Rb9Ca5Sn4H27 (F1)

The bands are VASP's, in r²SCAN, with a Hubbard U where the polymorph has one.

The values are those of state F1-1, which stands for the polymorph.

### The bands

The cell, in Å, is the one relaxed in r²SCAN+rVV10, with 45 atoms. Tensors below are in its Cartesian frame, directions in square brackets are the nearest short multiples of its vectors, within 8°, and k-points are fractions of its reciprocal vectors.

```
    5.9499    -0.0126    -0.0012
    2.8259     8.7381    -0.0019
    0.1900     3.7886    17.2073
```

The density was found in r²SCAN without spin–orbit coupling, in VASP, with plane waves to 500 eV on a 5×3×2 mesh. rVV10, which serves the forces, is left out. The last run stopped on the change in energy, with the density's residual still at 0.028.

VASP printed these iterations, with the energy, its change and the residuals:

```
       N       E                     dE             d eps       ncg     rms          rms(c)
DAV:   1    -0.410898528778E+03   -0.41090E+03   -0.10495E+01  8290   0.212E+01    0.114E+02
DAV:   2    -0.411013952484E+03   -0.11542E+00   -0.26008E+00  9600   0.995E+00    0.699E+01
DAV:   3    -0.410946567739E+03    0.67385E-01   -0.50507E-01  9330   0.637E+00    0.268E+00
DAV:   4    -0.410959658085E+03   -0.13090E-01   -0.16683E-01  9590   0.298E+00    0.585E+00
DAV:   5    -0.410963137820E+03   -0.34797E-02   -0.55241E-02  9560   0.272E+00    0.810E+00
DAV:   6    -0.410964956407E+03   -0.18186E-02   -0.42299E-02  9600   0.903E-01    0.706E+00
DAV:   7    -0.410965822900E+03   -0.86649E-03   -0.14563E-02  9570   0.923E-01    0.609E+00
DAV:   8    -0.410966408209E+03   -0.58531E-03   -0.52755E-03  8670   0.362E-01    0.760E+00
DAV:   9    -0.410966657694E+03   -0.24948E-03   -0.26638E-03  8640   0.432E-01    0.799E+00
DAV:  10    -0.410966915248E+03   -0.25755E-03   -0.13902E-03  6240   0.211E-01    0.878E+00
DAV:  11    -0.410966807803E+03    0.10744E-03   -0.10432E-03  7640   0.263E-01    0.852E+00
DAV:  12    -0.410965409487E+03    0.13983E-02   -0.12393E-03  7140   0.237E-01    0.543E+00
DAV:  13    -0.410965198589E+03    0.21090E-03   -0.63111E-04  6210   0.209E-01    0.427E+00
DAV:  14    -0.410964990433E+03    0.20816E-03   -0.50954E-04  5730   0.161E-01    0.303E+00
DAV:  15    -0.410964881600E+03    0.10883E-03   -0.68502E-04  5900   0.167E-01    0.171E+00
DAV:  16    -0.410964878995E+03    0.26048E-05   -0.75084E-04  6100   0.178E-01    0.464E-01
DAV:  17    -0.410964908776E+03   -0.29781E-04   -0.48495E-04  5450   0.175E-01    0.625E-02
DAV:  18    -0.410964935587E+03   -0.26811E-04   -0.29844E-04  4830   0.154E-01    0.303E-01
DAV:  19    -0.410964945308E+03   -0.97213E-05   -0.19146E-04  4710   0.128E-01    0.489E-01
DAV:  20    -0.410964942145E+03    0.31640E-05   -0.93870E-05  4460   0.122E-01    0.439E-01
DAV:  21    -0.410964930278E+03    0.11867E-04   -0.27606E-05  3360   0.931E-02    0.284E-01
DAV:  22    -0.410964922521E+03    0.77562E-05   -0.23333E-05  3360   0.863E-02
   1 F= -.41096492E+03 E0= -.41096492E+03  d E =-.193150E-26
```

Transport needs the bands' slopes within a few kT of each edge, which a uniform mesh smooths over where a valley is narrow. So the levels were found on an 8×6×4 mesh, and its spacing was then halved, up to three times, wherever a band bends sharply near an edge. That gave 170 distinct k-points, 100 of them on the uniform mesh. 3 valence and 10 conduction bands come within 1.2 eV of the edges, and BoltzTraP2 fitted each by a Fourier series that reaches 127 Å in real space. The density, the levels and the fit took 5099 s on 60 CPUs (Intel Xeon).

These are the levels in eV that VASP returned at the 160 k-points that come nearest to either edge, with the nearest first. V1 is the highest valence level and C1 the lowest conduction level.

| k | V3 | V2 | V1 | C1 | C2 | C3 |
| --- | --- | --- | --- | --- | --- | --- |
| (0, 0, 0.5) | 0.1157 | 0.9907 | 1.3744 | 3.2822 | 3.6349 | 3.6852 |
| (0, 0, 0) | 0.1163 | 0.9898 | 1.3775 | 3.3051 | 3.5912 | 3.6819 |
| (0, 0, 0.125) | 0.1162 | 0.9900 | 1.3770 | 3.3015 | 3.5977 | 3.6824 |
| (0, 0, 0.25) | 0.1160 | 0.9903 | 1.3760 | 3.2931 | 3.6132 | 3.6837 |
| (0, 0, 0.375) | 0.1158 | 0.9906 | 1.3749 | 3.2853 | 3.6286 | 3.6848 |
| (0, 0.083, 0.5) | 0.1155 | 0.9884 | 1.3584 | 3.2883 | 3.6344 | 3.6801 |
| (0, 0.083, −0.375) | 0.1146 | 0.9885 | 1.3583 | 3.2893 | 3.6341 | 3.6786 |
| (0.062, 0, 0) | 0.1161 | 0.9869 | 1.3681 | 3.3481 | 3.5926 | 3.6839 |
| (0.062, 0, −0.125) | 0.1168 | 0.9870 | 1.3681 | 3.3450 | 3.5979 | 3.6837 |
| (0.062, 0, 0.125) | 0.1156 | 0.9870 | 1.3674 | 3.3441 | 3.5980 | 3.6860 |
| (0.062, 0, −0.25) | 0.1172 | 0.9874 | 1.3671 | 3.3370 | 3.6103 | 3.6854 |
| (0, 0.083, 0.375) | 0.1162 | 0.9881 | 1.3592 | 3.2931 | 3.6237 | 3.6797 |
| (0.062, 0, 0.25) | 0.1155 | 0.9873 | 1.3662 | 3.3359 | 3.6104 | 3.6887 |
| (0.062, 0, −0.375) | 0.1171 | 0.9877 | 1.3660 | 3.3294 | 3.6222 | 3.6878 |
| (0.062, 0, 0.375) | 0.1158 | 0.9876 | 1.3653 | 3.3286 | 3.6223 | 3.6903 |
| (0.062, 0, 0.5) | 0.1165 | 0.9878 | 1.3652 | 3.3260 | 3.6271 | 3.6899 |
| (0, 0.083, −0.25) | 0.1140 | 0.9883 | 1.3590 | 3.2955 | 3.6228 | 3.6763 |
| (0, 0.083, 0.125) | 0.1156 | 0.9876 | 1.3610 | 3.3084 | 3.5966 | 3.6748 |
| (0, 0.083, 0) | 0.1146 | 0.9876 | 1.3609 | 3.3095 | 3.5960 | 3.6735 |
| (0, 0.083, 0.25) | 0.1162 | 0.9878 | 1.3603 | 3.3014 | 3.6082 | 3.6774 |
| (0, 0.083, −0.125) | 0.1140 | 0.9879 | 1.3601 | 3.3039 | 3.6070 | 3.6742 |
| (0.062, 0.083, 0) | 0.1250 | 0.9887 | 1.3569 | 3.3461 | 3.5856 | 3.6764 |
| (0.062, 0.083, 0.125) | 0.1252 | 0.9886 | 1.3567 | 3.3444 | 3.5871 | 3.6791 |
| (0.062, 0.083, −0.125) | 0.1247 | 0.9890 | 1.3564 | 3.3407 | 3.5960 | 3.6770 |
| (0.062, 0.083, 0.25) | 0.1252 | 0.9888 | 1.3558 | 3.3368 | 3.5993 | 3.6837 |
| (0, 0.167, −0.375) | 0.1135 | 0.9821 | 1.3136 | 3.3044 | 3.6359 | 3.6638 |
| (0.062, 0.083, −0.25) | 0.1245 | 0.9894 | 1.3553 | 3.3321 | 3.6115 | 3.6805 |
| (0.062, 0.083, 0.375) | 0.1250 | 0.9891 | 1.3547 | 3.3286 | 3.6146 | 3.6874 |
| (0.062, 0.083, −0.375) | 0.1245 | 0.9895 | 1.3544 | 3.3255 | 3.6232 | 3.6849 |
| (0, 0.167, 0.5) | 0.1147 | 0.9819 | 1.3141 | 3.3055 | 3.6339 | 3.6638 |
| (0.062, 0.083, 0.5) | 0.1247 | 0.9894 | 1.3541 | 3.3241 | 3.6244 | 3.6877 |
| (0, 0.167, −0.25) | 0.1120 | 0.9820 | 1.3137 | 3.3084 | 3.6285 | 3.6606 |
| (0, 0.167, 0.375) | 0.1147 | 0.9815 | 1.3150 | 3.3112 | 3.6235 | 3.6607 |
| (0.062, −0.083, −0.125) | 0.1063 | 0.9805 | 1.3478 | 3.3574 | 3.6075 | 3.6764 |
| (0.062, −0.083, 0) | 0.1050 | 0.9805 | 1.3474 | 3.3577 | 3.6090 | 3.6758 |
| (0.062, −0.083, −0.25) | 0.1078 | 0.9807 | 1.3474 | 3.3514 | 3.6131 | 3.6787 |
| (0.062, −0.083, −0.375) | 0.1087 | 0.9811 | 1.3464 | 3.3439 | 3.6217 | 3.6814 |
| (0.062, −0.083, 0.125) | 0.1047 | 0.9807 | 1.3463 | 3.3523 | 3.6167 | 3.6772 |
| (0.062, −0.083, 0.25) | 0.1055 | 0.9811 | 1.3453 | 3.3448 | 3.6256 | 3.6798 |
| (0.062, −0.083, 0.5) | 0.1084 | 0.9814 | 1.3453 | 3.3391 | 3.6286 | 3.6828 |
| (0.062, −0.083, 0.375) | 0.1071 | 0.9814 | 1.3449 | 3.3395 | 3.6303 | 3.6821 |
| (0, 0.167, −0.125) | 0.1109 | 0.9817 | 1.3145 | 3.3155 | 3.6162 | 3.6554 |
| (0.125, 0, 0) | 0.1173 | 0.9789 | 1.3423 | 3.4558 | 3.6023 | 3.6918 |
| (0.125, 0, −0.25) | 0.1197 | 0.9794 | 1.3420 | 3.4498 | 3.6073 | 3.6923 |
| (0, 0.167, 0.25) | 0.1137 | 0.9811 | 1.3158 | 3.3185 | 3.6108 | 3.6554 |
| (0.125, 0, 0.25) | 0.1176 | 0.9793 | 1.3401 | 3.4479 | 3.6072 | 3.6991 |
| (0.125, 0, 0.5) | 0.1200 | 0.9798 | 1.3397 | 3.4424 | 3.6118 | 3.6996 |
| (0, 0.167, 0) | 0.1110 | 0.9813 | 1.3155 | 3.3218 | 3.6057 | 3.6516 |
| (0, 0.167, 0.125) | 0.1121 | 0.9810 | 1.3160 | 3.3231 | 3.6033 | 3.6516 |
| (0, 0.25, −0.375) | 0.1128 | 0.9728 | 1.2516 | 3.3276 | 3.6324 | 3.6411 |
| (0, 0.25, −0.25) | 0.1115 | 0.9728 | 1.2513 | 3.3292 | 3.6230 | 3.6423 |
| (0, 0.25, 0.5) | 0.1130 | 0.9724 | 1.2523 | 3.3301 | 3.6310 | 3.6391 |
| (0.062, 0.167, −0.375) | 0.1314 | 0.9863 | 1.3139 | 3.3330 | 3.6209 | 3.6727 |
| (0.062, 0.167, 0.5) | 0.1323 | 0.9860 | 1.3142 | 3.3336 | 3.6212 | 3.6734 |
| (0, 0.25, −0.125) | 0.1097 | 0.9725 | 1.2517 | 3.3340 | 3.6123 | 3.6377 |
| (0, 0.25, 0.375) | 0.1119 | 0.9720 | 1.2530 | 3.3354 | 3.6201 | 3.6366 |
| (0.062, 0.167, −0.25) | 0.1305 | 0.9863 | 1.3144 | 3.3377 | 3.6105 | 3.6676 |
| (0.062, 0.167, 0.375) | 0.1328 | 0.9856 | 1.3150 | 3.3392 | 3.6108 | 3.6694 |
| (0, 0.25, 0) | 0.1086 | 0.9721 | 1.2524 | 3.3395 | 3.6047 | 3.6315 |
| (0, 0.25, 0.25) | 0.1102 | 0.9717 | 1.2533 | 3.3405 | 3.6098 | 3.6308 |
| (0, 0.25, 0.125) | 0.1088 | 0.9718 | 1.2531 | 3.3423 | 3.6037 | 3.6284 |
| (0.062, 0.167, 0.125) | 0.1317 | 0.9853 | 1.3163 | 3.3527 | 3.5850 | 3.6573 |
| (0.062, 0.167, 0) | 0.1308 | 0.9856 | 1.3161 | 3.3520 | 3.5853 | 3.6566 |
| (0.062, 0.167, 0.25) | 0.1325 | 0.9853 | 1.3158 | 3.3471 | 3.5957 | 3.6627 |
| (0.062, 0.167, −0.125) | 0.1303 | 0.9860 | 1.3153 | 3.3455 | 3.5961 | 3.6609 |
| (0.062, 0.25, −0.375) | 0.1373 | 0.9785 | 1.2541 | 3.3501 | 3.6137 | 3.6517 |
| (0.062, 0.25, 0.5) | 0.1380 | 0.9781 | 1.2547 | 3.3522 | 3.6155 | 3.6497 |
| (0.062, 0.25, −0.25) | 0.1360 | 0.9787 | 1.2541 | 3.3525 | 3.6025 | 3.6495 |
| (0, 0.333, −0.25) | 0.1124 | 0.9629 | 1.1871 | 3.3528 | 3.6019 | 3.6291 |
| (0.5, 0, 0.5) | 0.2227 | 0.9333 | 1.1647 | 3.3538 | 3.5443 | 3.7287 |
| (0, 0.333, 0.5) | 0.1115 | 0.9624 | 1.1883 | 3.3560 | 3.5947 | 3.6406 |
| (0.062, 0.25, 0.375) | 0.1377 | 0.9778 | 1.2554 | 3.3576 | 3.6064 | 3.6442 |
| (0.125, 0.167, 0) | 0.1513 | 0.9852 | 1.3020 | 3.4475 | 3.5819 | 3.6648 |
| (0.062, 0.25, −0.125) | 0.1349 | 0.9785 | 1.2546 | 3.3582 | 3.5892 | 3.6436 |
| (0.125, 0.167, 0.25) | 0.1519 | 0.9848 | 1.3013 | 3.4424 | 3.5910 | 3.6740 |
| (0.062, −0.167, −0.25) | 0.0978 | 0.9708 | 1.3012 | 3.3719 | 3.6200 | 3.6595 |
| (0, 0.333, 0) | 0.1096 | 0.9624 | 1.1875 | 3.3586 | 3.5821 | 3.6299 |
| (0.062, −0.167, −0.125) | 0.0959 | 0.9707 | 1.3011 | 3.3749 | 3.6220 | 3.6551 |
| (0.062, −0.167, 0.375) | 0.1001 | 0.9718 | 1.2989 | 3.3590 | 3.6340 | 3.6679 |
| (0.062, −0.167, −0.375) | 0.0998 | 0.9712 | 1.3006 | 3.3658 | 3.6229 | 3.6651 |
| (0.125, 0.167, −0.25) | 0.1509 | 0.9858 | 1.3004 | 3.4385 | 3.5955 | 3.6768 |
| (0.062, −0.167, 0) | 0.0952 | 0.9708 | 1.3004 | 3.3730 | 3.6279 | 3.6546 |
| (0.125, 0.167, 0.5) | 0.1515 | 0.9854 | 1.2997 | 3.4342 | 3.6051 | 3.6846 |
| (0.062, −0.167, 0.5) | 0.1007 | 0.9717 | 1.2996 | 3.3606 | 3.6287 | 3.6684 |
| (0.062, −0.167, 0.125) | 0.0961 | 0.9712 | 1.2994 | 3.3675 | 3.6338 | 3.6586 |
| (0.062, −0.167, 0.25) | 0.0982 | 0.9716 | 1.2987 | 3.3618 | 3.6361 | 3.6642 |
| (0, 0.333, 0.25) | 0.1087 | 0.9619 | 1.1887 | 3.3618 | 3.5785 | 3.6379 |
| (0.062, 0.25, 0.25) | 0.1366 | 0.9776 | 1.2558 | 3.3636 | 3.5926 | 3.6375 |
| (0.062, 0.25, 0) | 0.1346 | 0.9782 | 1.2553 | 3.3642 | 3.5808 | 3.6373 |
| (0.5, 0, 0.25) | 0.2236 | 0.9333 | 1.1623 | 3.3650 | 3.5713 | 3.7191 |
| (0.062, 0.25, 0.125) | 0.1353 | 0.9778 | 1.2558 | 3.3665 | 3.5821 | 3.6346 |
| (0.5, 0.167, −0.25) | 0.2613 | 0.9475 | 1.1391 | 3.3670 | 3.5684 | 3.7547 |
| (0.5, 0, 0) | 0.2245 | 0.9334 | 1.1598 | 3.3766 | 3.6056 | 3.7037 |
| (0.5, 0.167, 0.5) | 0.2623 | 0.9477 | 1.1381 | 3.3786 | 3.5465 | 3.7440 |
| (0, 0.5, 0) | 0.1144 | 0.9524 | 1.1197 | 3.3794 | 3.5558 | 3.6317 |
| (0.375, −0.333, 0.25) | 0.2907 | 0.9460 | 1.0855 | 3.3808 | 3.6243 | 3.7598 |
| (0.5, 0.167, 0) | 0.2615 | 0.9475 | 1.1366 | 3.3810 | 3.5904 | 3.7305 |
| (0, 0.5, 0.25) | 0.1128 | 0.9521 | 1.1204 | 3.3812 | 3.5536 | 3.6381 |
| (0, 0.5, 0.5) | 0.1112 | 0.9519 | 1.1212 | 3.3833 | 3.5502 | 3.6441 |
| (0.125, −0.167, −0.25) | 0.0904 | 0.9560 | 1.2753 | 3.4837 | 3.6205 | 3.6701 |
| (0.125, −0.167, 0.5) | 0.0949 | 0.9568 | 1.2741 | 3.4778 | 3.6163 | 3.6766 |
| (0.125, −0.167, 0) | 0.0895 | 0.9559 | 1.2738 | 3.4806 | 3.6336 | 3.6782 |
| (0.375, −0.333, 0) | 0.2909 | 0.9457 | 1.0846 | 3.3863 | 3.6349 | 3.7513 |
| (0.125, −0.167, 0.25) | 0.0939 | 0.9567 | 1.2726 | 3.4750 | 3.6294 | 3.6822 |
| (0.375, −0.167, 0.25) | 0.2095 | 0.9288 | 1.1516 | 3.3873 | 3.6132 | 3.7369 |
| (0.375, −0.167, 0.5) | 0.2085 | 0.9289 | 1.1526 | 3.3879 | 3.5746 | 3.7443 |
| (0.5, 0.167, 0.25) | 0.2625 | 0.9477 | 1.1355 | 3.3930 | 3.5701 | 3.7123 |
| (0.25, 0, −0.25) | 0.1421 | 0.9569 | 1.2658 | 3.5332 | 3.6573 | 3.7555 |
| (0.375, −0.333, 0.5) | 0.2909 | 0.9461 | 1.0843 | 3.3953 | 3.5808 | 3.7756 |
| (0.25, 0, 0) | 0.1404 | 0.9567 | 1.2643 | 3.5394 | 3.6527 | 3.7633 |
| (0.25, 0, 0.5) | 0.1452 | 0.9574 | 1.2638 | 3.5610 | 3.6349 | 3.7353 |
| (0.25, 0, 0.25) | 0.1434 | 0.9571 | 1.2623 | 3.5699 | 3.6289 | 3.7401 |
| (0.375, −0.333, −0.25) | 0.2912 | 0.9458 | 1.0833 | 3.3995 | 3.6003 | 3.7328 |
| (0.375, −0.167, 0) | 0.2104 | 0.9286 | 1.1491 | 3.4010 | 3.6441 | 3.7153 |
| (0.375, −0.167, −0.25) | 0.2094 | 0.9286 | 1.1501 | 3.4015 | 3.5970 | 3.7289 |
| (0.25, 0.167, 0) | 0.1959 | 0.9789 | 1.2429 | 3.4960 | 3.6563 | 3.7839 |
| (0.25, 0.167, −0.25) | 0.1968 | 0.9795 | 1.2420 | 3.5119 | 3.6603 | 3.7700 |
| (0.5, 0.333, −0.25) | 0.3436 | 0.9710 | 1.0870 | 3.4180 | 3.5779 | 3.7503 |
| (0.5, 0.333, 0) | 0.3429 | 0.9707 | 1.0874 | 3.4181 | 3.5689 | 3.7645 |
| (0.25, 0.167, 0.25) | 0.1957 | 0.9787 | 1.2412 | 3.5209 | 3.6412 | 3.7594 |
| (0.25, 0.167, 0.5) | 0.1967 | 0.9793 | 1.2402 | 3.5427 | 3.6397 | 3.7449 |
| (0.375, 0, −0.25) | 0.1924 | 0.9391 | 1.1937 | 3.4335 | 3.5786 | 3.7571 |
| (0.375, 0, 0.5) | 0.1945 | 0.9393 | 1.1937 | 3.4342 | 3.5726 | 3.7312 |
| (0.5, 0.333, 0.25) | 0.3420 | 0.9707 | 1.0862 | 3.4355 | 3.5591 | 3.7273 |
| (0.5, 0.333, 0.5) | 0.3428 | 0.9711 | 1.0858 | 3.4362 | 3.5598 | 3.7400 |
| (0.375, 0.5, 0.25) | 0.3512 | 0.9636 | 1.0698 | 3.4446 | 3.6153 | 3.6921 |
| (0.375, 0.5, 0) | 0.3515 | 0.9637 | 1.0699 | 3.4476 | 3.5789 | 3.7729 |
| (0.375, 0.167, −0.25) | 0.2459 | 0.9678 | 1.1761 | 3.4511 | 3.5965 | 3.7756 |
| (0.25, −0.167, 0.5) | 0.1276 | 0.9303 | 1.2081 | 3.5362 | 3.6105 | 3.7097 |
| (0.25, −0.167, −0.25) | 0.1253 | 0.9297 | 1.2075 | 3.5480 | 3.5967 | 3.7407 |
| (0.25, −0.333, 0.25) | 0.1841 | 0.9281 | 1.1162 | 3.4530 | 3.6474 | 3.7259 |
| (0.375, 0, 0) | 0.1935 | 0.9392 | 1.1907 | 3.4530 | 3.5931 | 3.7469 |
| (0.375, 0, 0.25) | 0.1956 | 0.9394 | 1.1907 | 3.4534 | 3.5918 | 3.7135 |
| (0.25, −0.167, 0.25) | 0.1299 | 0.9302 | 1.2061 | 3.5383 | 3.6481 | 3.6967 |
| (0.25, −0.167, 0) | 0.1275 | 0.9297 | 1.2055 | 3.5477 | 3.6272 | 3.7361 |
| (0.375, 0.167, 0) | 0.2445 | 0.9676 | 1.1755 | 3.4558 | 3.5975 | 3.7620 |
| (0.25, 0.5, 0.25) | 0.2577 | 0.9475 | 1.0854 | 3.4571 | 3.6234 | 3.7221 |
| (0.125, 0.333, 0.5) | 0.1754 | 0.9687 | 1.1847 | 3.4583 | 3.5782 | 3.6436 |
| (0.375, 0.5, 0.5) | 0.3504 | 0.9629 | 1.0699 | 3.4591 | 3.5808 | 3.7339 |
| (0.125, 0.333, 0.25) | 0.1738 | 0.9687 | 1.1853 | 3.4596 | 3.5640 | 3.6447 |
| (0.125, 0.333, −0.25) | 0.1743 | 0.9695 | 1.1841 | 3.4598 | 3.5709 | 3.6335 |
| (0.25, −0.333, 0.5) | 0.1836 | 0.9280 | 1.1162 | 3.4603 | 3.6073 | 3.7434 |
| (0.375, 0.5, −0.25) | 0.3507 | 0.9630 | 1.0700 | 3.4620 | 3.5632 | 3.7765 |
| (0.125, 0.333, 0) | 0.1727 | 0.9694 | 1.1847 | 3.4623 | 3.5552 | 3.6352 |
| (0.125, 0.5, 0.25) | 0.1558 | 0.9465 | 1.1089 | 3.4626 | 3.5494 | 3.6758 |
| (0.25, −0.333, 0) | 0.1859 | 0.9276 | 1.1149 | 3.4653 | 3.6442 | 3.7270 |
| (0.25, 0.5, 0) | 0.2580 | 0.9474 | 1.0852 | 3.4654 | 3.6236 | 3.7048 |
| (0.5, 0.5, 0.5) | 0.3861 | 0.9725 | 1.0666 | 3.4657 | 3.5778 | 3.7051 |
| (0.5, 0.5, 0.25) | 0.3873 | 0.9731 | 1.0663 | 3.4661 | 3.5662 | 3.7135 |
| (0.5, 0.5, 0) | 0.3884 | 0.9736 | 1.0661 | 3.4677 | 3.5455 | 3.7609 |
| (0.125, 0.5, 0) | 0.1578 | 0.9466 | 1.1082 | 3.4693 | 3.5525 | 3.6437 |
| (0.25, −0.333, −0.25) | 0.1853 | 0.9275 | 1.1149 | 3.4718 | 3.6088 | 3.7518 |
| (0.25, 0.5, 0.5) | 0.2586 | 0.9470 | 1.0851 | 3.4728 | 3.6072 | 3.7177 |
| (0.125, 0.5, 0.5) | 0.1571 | 0.9462 | 1.1090 | 3.4747 | 3.5407 | 3.6641 |
| (0.375, 0.167, 0.5) | 0.2467 | 0.9681 | 1.1739 | 3.4792 | 3.5856 | 3.7428 |
| (0.125, 0.5, −0.25) | 0.1590 | 0.9463 | 1.1083 | 3.4809 | 3.5445 | 3.6363 |
| (0.25, 0.5, −0.25) | 0.2589 | 0.9469 | 1.0849 | 3.4810 | 3.6087 | 3.6978 |
| (0.125, −0.333, 0.25) | 0.1060 | 0.9397 | 1.1594 | 3.4837 | 3.5838 | 3.6867 |
| (0.375, 0.333, 0) | 0.3202 | 0.9777 | 1.1183 | 3.4837 | 3.5582 | 3.7644 |
| (0.375, 0.167, 0.25) | 0.2453 | 0.9679 | 1.1732 | 3.4866 | 3.5839 | 3.7282 |

BoltzTraP2 returned 1.3775 eV for the valence band's top and 3.2822 eV for the conduction band's bottom. Their difference is a gap of 1.905 eV, against 1.863 eV in the run that relaxed the cell, which had rVV10 and other settings. A semilocal gap is too narrow, and a hybrid functional widens it by mixing in exact exchange. In separate runs in our DFT code, the dielectric-dependent hybrid of r²SCAN made this state's gap 1.358 eV wider than r²SCAN did, so for transport the two sides were moved that much further apart. That matters only for carriers that heat excites across it, and leaves the masses as they are.

A series can swing between its points, so 28 further k-points beside the edges were calculated and kept out of the fit:

| k | V1 calculated | V1 fitted | C1 calculated | C1 fitted |
| --- | --- | --- | --- | --- |
| (0.004, −0.012, −0.011) | 1.3771 | 1.3771 | 3.3054 | 3.3054 |
| (−0.02, −0.009, 0.028) | 1.3765 | 1.3765 | 3.3091 | 3.3088 |
| (−0.012, 0.032, −0.071) | 1.3740 | 1.3740 | 3.3061 | 3.3060 |
| (−0.051, 0.059, 0.057) | 1.3604 | 1.3603 | 3.3400 | 3.3397 |
| (0.004, −0.012, 0.239) | 1.3755 | 1.3756 | 3.2937 | 3.2937 |
| (−0.02, −0.009, 0.278) | 1.3748 | 1.3748 | 3.2951 | 3.2947 |
| (−0.012, 0.032, 0.179) | 1.3738 | 1.3737 | 3.3022 | 3.3020 |
| (−0.051, 0.059, 0.307) | 1.3593 | 1.3593 | 3.3277 | 3.3273 |
| (0.004, −0.012, 0.489) | 1.3740 | 1.3740 | 3.2825 | 3.2825 |
| (−0.02, −0.009, −0.472) | 1.3735 | 1.3735 | 3.2866 | 3.2863 |
| (−0.012, 0.032, 0.429) | 1.3716 | 1.3716 | 3.2869 | 3.2867 |
| (−0.051, 0.059, −0.443) | 1.3574 | 1.3574 | 3.3190 | 3.3186 |
| (0.004, 0.155, 0.489) | 1.3222 | 1.3222 | 3.3022 | 3.3022 |
| (−0.02, 0.158, −0.472) | 1.3165 | 1.3165 | 3.3112 | 3.3108 |
| (−0.012, 0.199, 0.429) | 1.2905 | 1.2905 | 3.3219 | 3.3217 |
| (−0.051, 0.226, −0.443) | 1.2605 | 1.2604 | 3.3611 | 3.3628 |
| (0.004, 0.155, −0.261) | 1.3219 | 1.3219 | 3.3049 | 3.3049 |
| (−0.02, 0.158, −0.222) | 1.3164 | 1.3163 | 3.3161 | 3.3161 |
| (−0.012, 0.199, −0.321) | 1.2892 | 1.2892 | 3.3179 | 3.3178 |
| (−0.051, 0.226, −0.193) | 1.2598 | 1.2597 | 3.3632 | 3.3648 |
| (0.129, −0.012, −0.011) | 1.3389 | 1.3389 | 3.4643 | 3.4635 |
| (0.105, −0.009, 0.028) | 1.3508 | 1.3507 | 3.4193 | 3.4217 |
| (0.113, 0.032, −0.071) | 1.3495 | 1.3494 | 3.4287 | 3.4294 |
| (0.074, 0.059, 0.057) | 1.3605 | 1.3605 | 3.3611 | 3.3615 |
| (0.129, −0.012, −0.261) | 1.3387 | 1.3387 | 3.4590 | 3.4579 |
| (0.105, −0.009, −0.222) | 1.3507 | 1.3507 | 3.4131 | 3.4160 |
| (0.113, 0.032, −0.321) | 1.3478 | 1.3478 | 3.4167 | 3.4183 |
| (0.074, 0.059, −0.193) | 1.3597 | 1.3597 | 3.3522 | 3.3529 |

Over all the bands, weighted by how near each level is to its edge, the root mean square miss is 0.5 meV. The series doesn't overshoot the calculated edges.

### Valleys and band edges

A valley is a minimum of a band's distance from the gap. Minima with a barrier of under 15 meV between them count as one valley, which is placed at a point of symmetry if it holds one, and its depth is that of its lowest point. These lie within 0.3 eV of their edge. Copies are those that symmetry makes, less any that are joined in that way, and more copies or bands hold more carriers at the same energy.

| Carriers | k | Depth (eV) | Copies | Bands |
| --- | --- | --- | --- | --- |
| holes | (0, 0, 0) | 0.000 | 1 | 1 |
| electrons | (0, 0, 0.5) | 0.000 | 1 | 1 |
| electrons | (0.5, 0, 0.5) | 0.071 | 1 | 1 |
| electrons | (0, 0.5, 0.5) | 0.255 | 1 | 1 |
| electrons | (0.5, 0, 0.5) | 0.262 | 1 | 1 |

The highest valence band is 0.31 eV wide among the calculated points, and the lowest conduction band 0.29 eV.

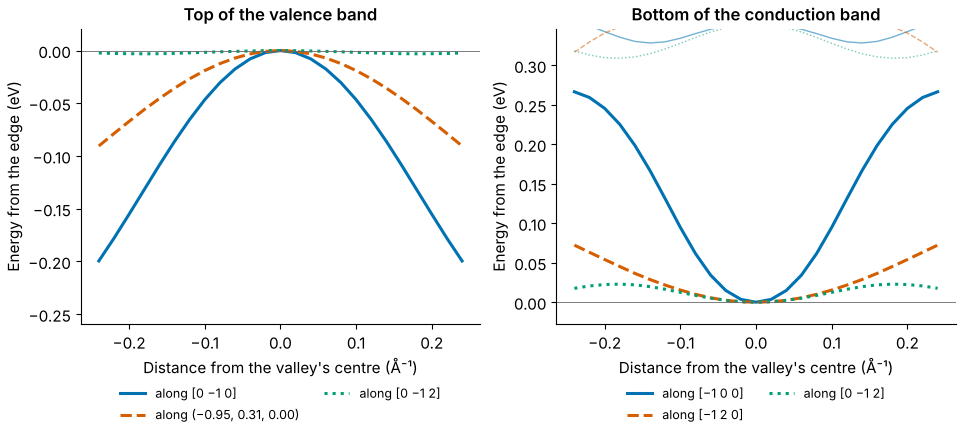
The interpolated bands of Rb9Ca5Sn4H27 (F1) near each edge, in r²SCAN, along the three principal axes of that side's conductivity. Thick lines are the band at the edge, and thin ones any of the next three that come into view. The two panels have their own scales.

The band at the holes' edge, in eV from that edge, through k = (0, 0, 0):

| Distance (Å⁻¹) | Along [0 −1 0] | Along (−0.95, 0.31, 0.00) | Along [0 −1 2] |
| --- | --- | --- | --- |
| −0.24 | −0.1995 | −0.0905 | −0.0023 |
| −0.22 | −0.1780 | −0.0787 | −0.0028 |
| −0.20 | −0.1552 | −0.0672 | −0.0030 |
| −0.18 | −0.1319 | −0.0560 | −0.0031 |
| −0.16 | −0.1086 | −0.0455 | −0.0030 |
| −0.14 | −0.0862 | −0.0357 | −0.0027 |
| −0.12 | −0.0654 | −0.0268 | −0.0022 |
| −0.10 | −0.0466 | −0.0190 | −0.0017 |
| −0.08 | −0.0305 | −0.0124 | −0.0012 |
| −0.06 | −0.0175 | −0.0071 | −0.0008 |
| −0.04 | −0.0079 | −0.0032 | −0.0004 |
| −0.02 | −0.0020 | −0.0008 | −0.0001 |
| 0.00 | 0.0000 | 0.0000 | 0.0000 |
| 0.02 | −0.0020 | −0.0008 | −0.0001 |
| 0.04 | −0.0079 | −0.0032 | −0.0004 |
| 0.06 | −0.0175 | −0.0071 | −0.0008 |
| 0.08 | −0.0305 | −0.0124 | −0.0012 |
| 0.10 | −0.0466 | −0.0190 | −0.0017 |
| 0.12 | −0.0654 | −0.0268 | −0.0022 |
| 0.14 | −0.0862 | −0.0357 | −0.0027 |
| 0.16 | −0.1086 | −0.0455 | −0.0030 |
| 0.18 | −0.1319 | −0.0560 | −0.0031 |
| 0.20 | −0.1552 | −0.0672 | −0.0030 |
| 0.22 | −0.1780 | −0.0787 | −0.0028 |
| 0.24 | −0.1995 | −0.0905 | −0.0023 |

Its rise is its mean move away from the gap at ±0.04 Å⁻¹, and a parabola has m/mₑ = 3.81 eV Å² × k² over that rise. These masses are the fitted series' at this one point, and the next section's average over all the warm carriers. A rise that is smaller than the fit's miss of 0.5 meV gives only a rough one.

| Along | Rise (meV) | Mass (mₑ) |
| --- | --- | --- |
| [0 −1 0] | 7.90 | 0.77 |
| (−0.95, 0.31, 0.00) | 3.20 | 1.9 |
| [0 −1 2] | 0.40 | 15 |

The band at the electrons' edge, in eV from that edge, through k = (0, 0, 0.5):

| Distance (Å⁻¹) | Along [−1 0 0] | Along [−1 2 0] | Along [0 −1 2] |
| --- | --- | --- | --- |
| −0.24 | 0.2666 | 0.0723 | 0.0176 |
| −0.22 | 0.2593 | 0.0632 | 0.0206 |
| −0.20 | 0.2456 | 0.0541 | 0.0224 |
| −0.18 | 0.2253 | 0.0452 | 0.0229 |
| −0.16 | 0.1986 | 0.0365 | 0.0220 |
| −0.14 | 0.1666 | 0.0287 | 0.0197 |
| −0.12 | 0.1310 | 0.0217 | 0.0164 |
| −0.10 | 0.0948 | 0.0154 | 0.0125 |
| −0.08 | 0.0616 | 0.0100 | 0.0086 |
| −0.06 | 0.0343 | 0.0056 | 0.0051 |
| −0.04 | 0.0149 | 0.0024 | 0.0024 |
| −0.02 | 0.0036 | 0.0006 | 0.0006 |
| 0.00 | 0.0000 | 0.0000 | 0.0000 |
| 0.02 | 0.0036 | 0.0006 | 0.0006 |
| 0.04 | 0.0149 | 0.0024 | 0.0024 |
| 0.06 | 0.0343 | 0.0056 | 0.0051 |
| 0.08 | 0.0616 | 0.0100 | 0.0086 |
| 0.10 | 0.0948 | 0.0154 | 0.0125 |
| 0.12 | 0.1310 | 0.0217 | 0.0164 |
| 0.14 | 0.1666 | 0.0287 | 0.0197 |
| 0.16 | 0.1986 | 0.0365 | 0.0220 |
| 0.18 | 0.2253 | 0.0452 | 0.0229 |
| 0.20 | 0.2456 | 0.0541 | 0.0224 |
| 0.22 | 0.2593 | 0.0632 | 0.0206 |
| 0.24 | 0.2666 | 0.0723 | 0.0176 |

Its rises and masses are found in the same way.

| Along | Rise (meV) | Mass (mₑ) |
| --- | --- | --- |
| [−1 0 0] | 14.90 | 0.41 |
| [−1 2 0] | 2.40 | 2.5 |
| [0 −1 2] | 2.40 | 2.5 |

### Effective masses

The mass that counts for conduction averages over every valley and band that the carriers occupy. With one time τ between collisions, σ = ne²τ/m, so the calculated σ/τ and n give the tensor 1/m without any knowledge of τ.

For holes at 300 K, BoltzTraP2 returned these densities and conductivities, with σ/τ in 10¹⁶ S/(m s):

| Fermi level into the band (eV) | Holes per cm³ | xx | xy | xz | yy | yz | zz |
| --- | --- | --- | --- | --- | --- | --- | --- |
| −0.230 | 1.10×10¹⁶ | 0.0146 | 0.0063 | 0.0000 | 0.0319 | 0.0000 | 0.0001 |
| −0.210 | 2.38×10¹⁶ | 0.0317 | 0.0138 | 0.0000 | 0.0693 | 0.0000 | 0.0001 |
| −0.190 | 5.16×10¹⁶ | 0.0687 | 0.0298 | 0.0000 | 0.1501 | −0.0001 | 0.0002 |
| −0.170 | 1.12×10¹⁷ | 0.1488 | 0.0646 | 0.0000 | 0.3253 | −0.0002 | 0.0005 |
| −0.150 | 2.42×10¹⁷ | 0.3223 | 0.1399 | 0.0001 | 0.7045 | −0.0004 | 0.0011 |
| −0.130 | 5.24×10¹⁷ | 0.6973 | 0.3028 | 0.0002 | 1.5246 | −0.0009 | 0.0024 |
| −0.110 | 1.13×10¹⁸ | 1.5058 | 0.6540 | 0.0003 | 3.2925 | −0.0020 | 0.0052 |
| −0.090 | 2.44×10¹⁸ | 3.2374 | 1.4068 | 0.0007 | 7.0803 | −0.0042 | 0.0111 |
| −0.070 | 5.20×10¹⁸ | 6.8966 | 3.0003 | 0.0015 | 15.0903 | −0.0089 | 0.0232 |
| −0.050 | 1.09×10¹⁹ | 14.4186 | 6.2878 | 0.0029 | 31.5808 | −0.0182 | 0.0472 |
| −0.030 | 2.22×10¹⁹ | 29.0798 | 12.7425 | 0.0051 | 63.8229 | −0.0355 | 0.0902 |
| −0.010 | 4.27×10¹⁹ | 55.1392 | 24.3804 | 0.0077 | 121.4840 | −0.0639 | 0.1556 |
| +0.010 | 7.61×10¹⁹ | 95.6038 | 42.9217 | 0.0088 | 212.0410 | −0.1031 | 0.2353 |

Between those rows, the 1.0×10¹⁷ holes per cm³ of a net doping of 10¹⁷ have this σ/τ, in the same unit:

```
    0.1331     0.0578     0.0000
    0.0578     0.2910    -0.0002
    0.0000    -0.0002     0.0005
```

Dividing by ne²/mₑ = 0.2818, also in that unit, gives 1/m in 1/mₑ:

```
    0.472     0.205     0.000
    0.205     1.033    -0.001
    0.000    -0.001     0.002
```

Its principal masses are 0.91 along [0 1 0], 2.5 along (0.95, −0.31, 0.00) and over 30 along [0 −1 2]. The conductivity mass of grains side by side is their harmonic mean, 1.99 mₑ. The Fermi level lies 0.173 eV from the edge, inside the gap, where one parabolic band of free electrons would hold 3.13×10¹⁶ per cm³. The density-of-states mass is therefore (1.00×10¹⁷/3.13×10¹⁶)^(2/3) = 2.17 mₑ.

With four different tenths of the k-points left out of the fit, though never the two at the edges, the conductivity mass is 1.991, 1.990, 1.991 and 1.991. Its largest change, 3.4×10⁻⁴ mₑ, is taken as the error from the sampling.

For electrons at 300 K, BoltzTraP2 returned these densities and conductivities, with σ/τ in 10¹⁶ S/(m s):

| Fermi level into the band (eV) | Electrons per cm³ | xx | xy | xz | yy | yz | zz |
| --- | --- | --- | --- | --- | --- | --- | --- |
| −0.220 | 1.13×10¹⁶ | 0.0680 | −0.0040 | 0.0000 | 0.0093 | −0.0003 | 0.0025 |
| −0.200 | 2.44×10¹⁶ | 0.1474 | −0.0088 | 0.0000 | 0.0201 | −0.0006 | 0.0053 |
| −0.180 | 5.29×10¹⁶ | 0.3195 | −0.0190 | −0.0001 | 0.0436 | −0.0013 | 0.0115 |
| −0.160 | 1.15×10¹⁷ | 0.6922 | −0.0411 | −0.0002 | 0.0945 | −0.0028 | 0.0250 |
| −0.140 | 2.48×10¹⁷ | 1.4992 | −0.0891 | −0.0003 | 0.2047 | −0.0060 | 0.0541 |
| −0.120 | 5.37×10¹⁷ | 3.2440 | −0.1928 | −0.0007 | 0.4429 | −0.0131 | 0.1169 |
| −0.100 | 1.16×10¹⁸ | 7.0047 | −0.4165 | −0.0014 | 0.9562 | −0.0283 | 0.2517 |
| −0.080 | 2.50×10¹⁸ | 15.0584 | −0.8966 | −0.0027 | 2.0545 | −0.0609 | 0.5377 |
| −0.060 | 5.33×10¹⁸ | 32.0749 | −1.9159 | −0.0043 | 4.3719 | −0.1300 | 1.1299 |
| −0.040 | 1.12×10¹⁹ | 67.0694 | −4.0326 | −0.0030 | 9.1241 | −0.2735 | 2.2997 |
| −0.020 | 2.28×10¹⁹ | 135.5000 | −8.2589 | 0.0163 | 18.3737 | −0.5603 | 4.4195 |
| 0.000 | 4.44×10¹⁹ | 258.6990 | −16.1985 | 0.0996 | 34.9337 | −1.1030 | 7.7871 |
| +0.020 | 8.10×10¹⁹ | 456.7950 | −30.0454 | 0.3386 | 61.5449 | −2.0667 | 12.4090 |

Between those rows, the 1.0×10¹⁷ electrons per cm³ of a net doping of 10¹⁷ have this σ/τ, in the same unit:

```
    0.6040    -0.0359    -0.0001
   -0.0359     0.0825    -0.0024
   -0.0001    -0.0024     0.0218
```

Dividing by ne²/mₑ = 0.2818, also in that unit, gives 1/m in 1/mₑ:

```
    2.144    -0.127     0.000
   -0.127     0.293    -0.009
    0.000    -0.009     0.077
```

Its principal masses are 0.46 along [1 0 0], 3.5 along [−1 2 0] and 13 along [0 −1 2]. The conductivity mass of grains side by side is their harmonic mean, 1.19 mₑ. The Fermi level lies 0.164 eV from the edge, inside the gap, where one parabolic band of free electrons would hold 4.49×10¹⁶ per cm³. The density-of-states mass is therefore (1.00×10¹⁷/4.49×10¹⁶)^(2/3) = 1.71 mₑ.

With four different tenths of the k-points left out of the fit, though never the two at the edges, the conductivity mass is 1.195, 1.193, 1.193 and 1.190. Its largest change, 0.0031 mₑ, is taken as the error from the sampling. BoltzTraP2's four fits and sums, for both carriers, took 15 s on 4 CPUs (Intel Xeon @ 2.80GHz).

Hotter carriers reach further from the edge, where a band is no longer a parabola and other valleys begin:

| Carriers | T (K) | Lightest | Middle | Heaviest | Conductivity mass | Density-of-states mass |
| --- | --- | --- | --- | --- | --- | --- |
| holes | 300 | 0.909 | 2.47 | over 30 | 1.99 | 2.17 |
| holes | 600 | 1.16 | 3.45 | over 30 | 2.60 | 1.94 |
| holes | 900 | 1.58 | 5.02 | over 30 | 3.59 | 1.88 |
| electrons | 300 | 0.465 | 3.52 | 13.0 | 1.19 | 1.71 |
| electrons | 600 | 0.725 | 5.17 | 24.7 | 1.86 | 2.02 |
| electrons | 900 | 1.12 | 7.24 | over 30 | 2.83 | 2.22 |

### The undoped crystal

A band holds carriers as N = 2(m kT/2πħ²)^(3/2) levels at its edge would, with m the density-of-states mass above. Heat then excites nᵢ = √(N_c N_v) exp(−E_g/2kT) of each kind. The gap is 1.905 + 1.358 = 3.263 eV, with the correction from the dielectric-dependent hybrid of r²SCAN, and is kept at its value for atoms at rest.

| T (K) | N_c (per cm³) | N_v (per cm³) | E_g/2kT | nᵢ (per cm³) | Fermi level above the valence top (eV) |
| --- | --- | --- | --- | --- | --- |
| 300 | 5.59×10¹⁹ | 8.02×10¹⁹ | 63.10 | 2.63×10⁻⁸ | 1.636 |
| 600 | 2.04×10²⁰ | 1.91×10²⁰ | 31.55 | 3.92×10⁶ | 1.630 |
| 900 | 4.31×10²⁰ | 3.37×10²⁰ | 21.03 | 2.79×10¹¹ | 1.622 |

### The Hall effect

With one kind of carrier alone, a Hall measurement gives n/r in place of the carriers' density n. With one time between collisions, the factor r is 1 for a single parabolic band, and departs from it where bands are warped or where light and heavy carriers conduct together. The sums were taken on a mesh of 99×63×33. For each carrier, S is the sum of v²(−∂f/∂E) along an axis, in 1/mₑ, and A is that of the slopes times the band's curvature in the plane of two axes, in 1/mₑ². For a field along axis 3, r₃ = A₁₂/(S₁S₂), and likewise for the others. None is given where the carriers would have to move along an axis with a mass over 3, since they would hop. A time that changes with energy would raise r. The fit and these sums took 7 s on 16 CPUs (AMD EPYC).

For holes, axes 1, 2 and 3 lie along [0 −1 0], (−0.95, 0.31, 0.00) and [0 −1 2].

| T (K) | Per cm³ | S₁ | S₂ | S₃ | A₂₃ | A₁₃ | A₁₂ | r₃ |
| --- | --- | --- | --- | --- | --- | --- | --- | --- |
| 300 | 10¹⁷ | 1.100 | 0.4054 | 0.001633 | 6.288×10⁻⁴ | 0.001983 | 0.4565 | 1.02 |
| 300 | 10¹⁹ | 1.094 | 0.4023 | 0.001542 | 5.826×10⁻⁴ | 0.001865 | 0.4509 | 1.02 |
| 300 | 10²⁰ | 1.040 | 0.3719 | 9.862×10⁻⁴ | 2.986×10⁻⁴ | 0.001138 | 0.3986 | 1.03 |
| 600 | 10¹⁷ | 0.8623 | 0.2902 | 7.797×10⁻⁴ | 1.914×10⁻⁴ | 8.542×10⁻⁴ | 0.2909 | 1.16 |
| 600 | 10¹⁹ | 0.8572 | 0.2877 | 7.615×10⁻⁴ | 1.821×10⁻⁴ | 8.302×10⁻⁴ | 0.2873 | 1.17 |
| 600 | 10²⁰ | 0.8095 | 0.2649 | 6.270×10⁻⁴ | 1.130×10⁻⁴ | 6.512×10⁻⁴ | 0.2554 | 1.19 |
| 900 | 10¹⁷ | 0.6349 | 0.1994 | 4.867×10⁻⁴ | 6.760×10⁻⁵ | 4.814×10⁻⁴ | 0.1836 | 1.45 |
| 900 | 10¹⁹ | 0.6308 | 0.1977 | 4.801×10⁻⁴ | 6.458×10⁻⁵ | 4.729×10⁻⁴ | 0.1815 | 1.46 |
| 900 | 10²⁰ | 0.5946 | 0.1827 | 4.275×10⁻⁴ | 4.081×10⁻⁵ | 4.047×10⁻⁴ | 0.1632 | 1.50 |

### Limits

A mass's error bar is its largest change when a tenth of the k-points is left out of the fit. That covers the sampling alone, and not the functional or the model. Along [0 −1 2] the holes' mass is over 3, so their motion that way would be by hopping, and band transport's values along it aren't to be believed. Along [−1 2 0] and [0 −1 2] the electrons' mass is over 3, so their motion that way would be by hopping, and band transport's values along it aren't to be believed. Spin–orbit coupling is left out of F1-1, though heavy elements make up much of a band edge in the run that relaxed the cell, so that side's mass is uncertain. No Boltzmann mobility is given. It would need the static permittivity and the elastic constants of this cell from DFT. Whether the crystal can be doped is a question for its defects.

## Thermoelectric transport in Rb9Ca5Sn4H27 (F1)

The bands are VASP's, in r²SCAN, with a Hubbard U where the polymorph has one.

The values are those of state F1-1, which stands for the polymorph. The bands, and any rates of scattering, are those of the calculation of the carriers.

### From the bands alone

The Seebeck coefficient S is the mean entropy that a carrier takes with it, over its charge. It depends on how the time between collisions changes with energy, and not on its size, so with few carriers, all of one kind, the bands nearly settle it. Rigid bands are filled to each doping. Two simple models show how much it hangs on the scattering: one time for all carriers, and a rate in proportion to the density of states, as sound waves give. σ/τ is the conductivity for each second of that one time. A mean S is tr(σS)/tr σ, in which each direction counts by its conductivity, so off-diagonal terms can put it outside the three entries shown. The second model's rate can turn the sign of S, which is that model's doing and no prediction. Where heat excites about as many carriers as the doping gives, electrons and holes cancel in S, which then hangs on the gap and on the ratio of their times.

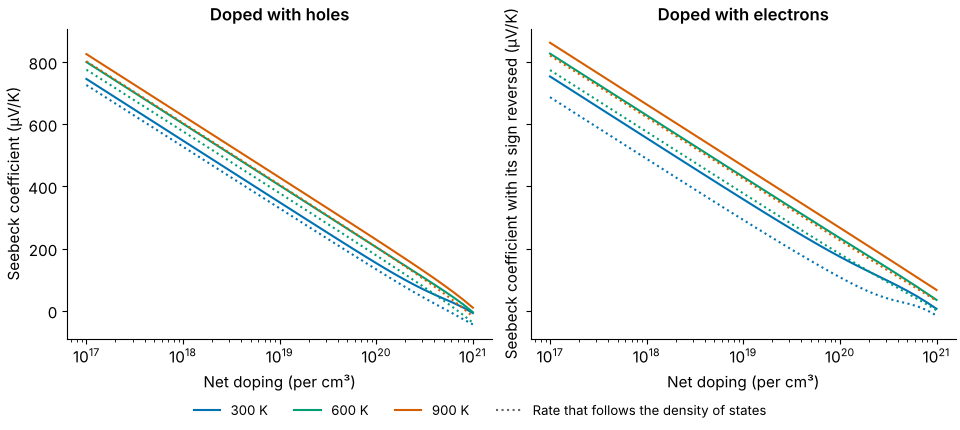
The Seebeck coefficient of Rb9Ca5Sn4H27 (F1) from its bands alone, for grains side by side. Solid lines give every carrier the same time between collisions, and dotted ones a rate of scattering in proportion to the density of states.

With holes, BoltzTraP2's sums give the following, with S in μV/K:

| T (K) | Net doping per cm³ | Fermi level into the band (eV) | S xx | S yy | S zz | Mean S | Mean S in the second model | σ/τ (S/(m s)) |
| --- | --- | --- | --- | --- | --- | --- | --- | --- |
| 300 | 10¹⁷ | −0.173 | +741 | +747 | +674 | +746 | +726 | 1.42×10¹⁵ |
| 300 | 3×10¹⁷ | −0.144 | +646 | +652 | +579 | +651 | +631 | 4.25×10¹⁵ |
| 300 | 10¹⁸ | −0.113 | +543 | +548 | +476 | +547 | +528 | 1.41×10¹⁶ |
| 300 | 3×10¹⁸ | −0.085 | +448 | +454 | +381 | +453 | +433 | 4.24×10¹⁶ |
| 300 | 10¹⁹ | −0.052 | +344 | +350 | +278 | +349 | +330 | 1.41×10¹⁷ |
| 300 | 3×10¹⁹ | −0.021 | +250 | +256 | +185 | +255 | +235 | 4.17×10¹⁷ |
| 300 | 10²⁰ | +0.021 | +148 | +155 | +92 | +153 | +133 | 1.33×10¹⁸ |
| 300 | 3×10²⁰ | +0.081 | +62 | +72 | +44 | +70 | +45 | 3.40×10¹⁸ |
| 300 | 10²¹ | +0.197 | −29 | −6 | +13 | −7 | −44 | 5.73×10¹⁸ |
| 600 | 10¹⁷ | −0.391 | +791 | +802 | +758 | +800 | +775 | 1.08×10¹⁵ |
| 600 | 3×10¹⁷ | −0.334 | +696 | +707 | +663 | +705 | +681 | 3.25×10¹⁵ |
| 600 | 10¹⁸ | −0.272 | +593 | +603 | +560 | +602 | +577 | 1.08×10¹⁶ |
| 600 | 3×10¹⁸ | −0.215 | +498 | +509 | +465 | +507 | +482 | 3.24×10¹⁶ |
| 600 | 10¹⁹ | −0.151 | +394 | +405 | +362 | +403 | +378 | 1.08×10¹⁷ |
| 600 | 3×10¹⁹ | −0.092 | +299 | +310 | +269 | +308 | +283 | 3.18×10¹⁷ |
| 600 | 10²⁰ | −0.022 | +195 | +206 | +171 | +204 | +178 | 1.01×10¹⁸ |
| 600 | 3×10²⁰ | +0.057 | +98 | +111 | +95 | +109 | +80 | 2.59×10¹⁸ |
| 600 | 10²¹ | +0.184 | −20 | −3 | +6 | −4 | −39 | 4.48×10¹⁸ |
| 900 | 10¹⁷ | −0.630 | +816 | +827 | +804 | +826 | +802 | 7.84×10¹⁴ |
| 900 | 3×10¹⁷ | −0.545 | +722 | +733 | +709 | +731 | +708 | 2.35×10¹⁵ |
| 900 | 10¹⁸ | −0.451 | +618 | +629 | +605 | +627 | +604 | 7.84×10¹⁵ |
| 900 | 3×10¹⁸ | −0.366 | +523 | +534 | +511 | +532 | +509 | 2.35×10¹⁶ |
| 900 | 10¹⁹ | −0.272 | +419 | +430 | +407 | +429 | +405 | 7.79×10¹⁶ |
| 900 | 3×10¹⁹ | −0.185 | +324 | +335 | +313 | +334 | +310 | 2.30×10¹⁷ |
| 900 | 10²⁰ | −0.085 | +219 | +230 | +211 | +229 | +205 | 7.30×10¹⁷ |
| 900 | 3×10²⁰ | +0.017 | +120 | +132 | +122 | +131 | +105 | 1.89×10¹⁸ |
| 900 | 10²¹ | +0.166 | −1 | +12 | +15 | +10 | −18 | 3.50×10¹⁸ |

With four different tenths of the k-points left out of the fit, the mean S at 300 K and 10¹⁹ holes per cm³ is +348.9, +348.9, +348.9 and +348.9.

With electrons, BoltzTraP2's sums give the following, with S in μV/K:

| T (K) | Net doping per cm³ | Fermi level into the band (eV) | S xx | S yy | S zz | Mean S | Mean S in the second model | σ/τ (S/(m s)) |
| --- | --- | --- | --- | --- | --- | --- | --- | --- |
| 300 | 10¹⁷ | −0.164 | −754 | −756 | −697 | −754 | −687 | 2.36×10¹⁵ |
| 300 | 3×10¹⁷ | −0.135 | −660 | −661 | −602 | −659 | −592 | 7.08×10¹⁵ |
| 300 | 10¹⁸ | −0.104 | −556 | −557 | −499 | −555 | −489 | 2.36×10¹⁶ |
| 300 | 3×10¹⁸ | −0.075 | −461 | −463 | −405 | −461 | −395 | 7.06×10¹⁶ |
| 300 | 10¹⁹ | −0.043 | −359 | −361 | −304 | −359 | −292 | 2.34×10¹⁷ |
| 300 | 3×10¹⁹ | −0.012 | −267 | −271 | −219 | −267 | −202 | 6.88×10¹⁷ |
| 300 | 10²⁰ | +0.028 | −172 | −182 | −145 | −174 | −108 | 2.14×10¹⁸ |
| 300 | 3×10²⁰ | +0.075 | −95 | −114 | −99 | −99 | −41 | 5.39×10¹⁸ |
| 300 | 10²¹ | +0.156 | −2 | −23 | −65 | −6 | +15 | 1.02×10¹⁹ |
| 600 | 10¹⁷ | −0.394 | −823 | −842 | −842 | −827 | −774 | 1.52×10¹⁵ |
| 600 | 3×10¹⁷ | −0.337 | −729 | −748 | −748 | −733 | −679 | 4.55×10¹⁵ |
| 600 | 10¹⁸ | −0.275 | −625 | −644 | −644 | −629 | −576 | 1.51×10¹⁶ |
| 600 | 3×10¹⁸ | −0.218 | −530 | −550 | −550 | −534 | −481 | 4.54×10¹⁶ |
| 600 | 10¹⁹ | −0.155 | −427 | −446 | −447 | −431 | −378 | 1.50×10¹⁷ |
| 600 | 3×10¹⁹ | −0.097 | −332 | −352 | −356 | −336 | −284 | 4.45×10¹⁷ |
| 600 | 10²⁰ | −0.030 | −229 | −251 | −262 | −234 | −183 | 1.41×10¹⁸ |
| 600 | 3×10²⁰ | +0.039 | −136 | −161 | −190 | −141 | −95 | 3.67×10¹⁸ |
| 600 | 10²¹ | +0.140 | −26 | −64 | −133 | −35 | −2 | 7.53×10¹⁸ |
| 900 | 10¹⁷ | −0.649 | −856 | −885 | −923 | −862 | −821 | 9.96×10¹⁴ |
| 900 | 3×10¹⁷ | −0.564 | −761 | −791 | −829 | −767 | −726 | 2.99×10¹⁵ |
| 900 | 10¹⁸ | −0.470 | −657 | −687 | −725 | −664 | −623 | 9.95×10¹⁵ |
| 900 | 3×10¹⁸ | −0.385 | −563 | −593 | −630 | −569 | −528 | 2.98×10¹⁶ |
| 900 | 10¹⁹ | −0.291 | −459 | −489 | −527 | −465 | −424 | 9.90×10¹⁶ |
| 900 | 3×10¹⁹ | −0.205 | −364 | −395 | −434 | −371 | −330 | 2.94×10¹⁷ |
| 900 | 10²⁰ | −0.108 | −260 | −292 | −334 | −267 | −227 | 9.40×10¹⁷ |
| 900 | 3×10²⁰ | −0.014 | −164 | −199 | −249 | −172 | −134 | 2.52×10¹⁸ |
| 900 | 10²¹ | +0.111 | −55 | −103 | −166 | −67 | −32 | 5.68×10¹⁸ |

With four different tenths of the k-points left out of the fit, the mean S at 300 K and 10¹⁹ electrons per cm³ is −358.3, −358.2, −358.3 and −357.9.

### Limits

The error bar on a Seebeck coefficient from the bands alone is its largest change when a tenth of the k-points is left out of the fit. That covers the sampling alone, and not the functional or the model. Along [0 −1 2] the holes' mass is over 3, so their motion that way would be by hopping, and band transport's values along it aren't to be believed. Along [−1 2 0] and [0 −1 2] the electrons' mass is over 3, so their motion that way would be by hopping, and band transport's values along it aren't to be believed. Spin–orbit coupling is left out of F1-1, though heavy elements make up much of a band edge in the run that relaxed the cell, so that side's mass is uncertain. No power factor is given. It would need the static permittivity and the elastic constants of this cell from DFT. The bands are taken as rigid, and as they are at 0 K. Whether the crystal can be doped so far, or survives these temperatures, isn't decided here.
